# Simulated properties of KAsPo3, polymorph S41

The nominal charges in KAsPo3 are K +1, As +5 and Po -2. A structure search gave the polymorphs and their orderings their names. PET-MAD and PET-OMat are open learned potentials, and are named wherever they're used. These logs supplement a report on the compound, whose other calculations supply the inputs that aren't derived here.

S41, an ordered state, as relaxed in r²SCAN+rVV10 with no U, in fractional coordinates:
Cm; a 25.570, b 6.606, c 8.999, α 90.0, β 90.1, γ 90.0
K 2a 0.076 0.500 0.325
K 2a 0.101 0.000 0.027
K 2a 0.352 0.000 0.623
K 2a 0.326 0.500 0.325
Po 4b 0.091 0.254 0.681
Po 4b 0.202 0.753 0.241
Po 4b 0.473 0.250 0.054
Po 4b 0.452 0.750 0.411
Po 4b 0.223 0.247 0.598
Po 4b 0.341 0.753 0.971
As 4b 0.236 0.193 0.927
As 4b 0.485 0.807 0.724
K has 6 or 8 Po at 3.54–3.97 Å; As has 3 Po at 2.76–3.00 Å; As–As contacts of 2.54 Å.
By those neighbours, the K polyhedra share corners and edges with one another and form a three-dimensional network; no two As share an anion. All the bonds between cations and anions together form a three-dimensional network.

A calculation below may use another cell or other axes, or relax the structure again.

## Thermal expansion and heat capacity of polymorph S41

The potential here is PET-MAD (pet-mad-s v1.6.0), an open one that learned r²SCAN and covers these elements. It has no spin–orbit coupling, and no bar covers that. Po is given a mass of 208.98, and the heat and damage of radioactive decay are left out.

A harmonic crystal doesn't expand. A real one does because its frequencies change with strain, so that straining it can lower the phonons' free energy at the cost of some elastic energy. Two routes are taken. The first expands to first order about the static structure, which gives every direction. The second finds the least of the free energy over several volumes, which also gives the bulk modulus against temperature, but it keeps the static shape of the cell at each volume. Neither includes the change of frequency that the phonons' own amplitudes bring.

### Polymorph S41

The structure (Cm, 20 atoms) was taken from DFT and relaxed again in PET-MAD, since phonons need a structure at rest in the forces that are used. Its volume went from 38.001 to 38.872 Å³ per atom, a change of 2.3%, and the furthest that an atom moved within the cell was 0.090 Å. The conventional cell is then a = 25.880, b = 6.559 and c = 9.160 Å, with α = 89.9°, β = 89.7° and γ = 90.1°.

The force constants come from moving each of the 20 atoms of the primitive cell by ±0.02 Å along three axes, in a supercell of 120 atoms whose shortest repeat is 18.3 Å. On a mesh of 14×10×6 wave vectors, which avoids Γ, the frequencies reach 6.42 THz and average 2.32 THz. As interpolated, the lowest is imaginary, at 0.18i THz, and the 0.06% of the modes that are imaginary or under 0.1 THz are left out of every sum.

The softest interpolated modes were calculated again in supercells that hold their wave vectors, which are given in the conventional cell's reciprocal axes.

| q | Atoms in the supercell | Lowest mode as interpolated (THz) | Calculated directly (THz) |
| --- | --- | --- | --- |
| (0, 0, −1/2) | 40 | 0.28i | 0.27i |

The mesh's modes are spread as follows, per atom of the crystal. Each mode is divided among the elements by their shares of its kinetic energy.

| Frequency (THz) | All | K | As | Po |
| --- | --- | --- | --- | --- |
| 0.00 to 0.21 | 0.0030 | 0.0002 | 0.0003 | 0.0025 |
| 0.21 to 0.43 | 0.0337 | 0.0015 | 0.0033 | 0.0289 |
| 0.43 to 0.64 | 0.0956 | 0.0037 | 0.0087 | 0.0832 |
| 0.64 to 0.86 | 0.1375 | 0.0058 | 0.0117 | 0.1200 |
| 0.86 to 1.07 | 0.2038 | 0.0103 | 0.0149 | 0.1787 |
| 1.07 to 1.28 | 0.2735 | 0.0138 | 0.0171 | 0.2425 |
| 1.28 to 1.50 | 0.2858 | 0.0153 | 0.0190 | 0.2515 |
| 1.50 to 1.71 | 0.2517 | 0.0113 | 0.0186 | 0.2218 |
| 1.71 to 1.93 | 0.2144 | 0.0113 | 0.0143 | 0.1887 |
| 1.93 to 2.14 | 0.1071 | 0.0064 | 0.0054 | 0.0953 |
| 2.14 to 2.35 | 0.1327 | 0.0459 | 0.0057 | 0.0811 |
| 2.35 to 2.57 | 0.1580 | 0.0777 | 0.0081 | 0.0722 |
| 2.57 to 2.78 | 0.1848 | 0.0745 | 0.0459 | 0.0644 |
| 2.78 to 2.99 | 0.1994 | 0.0858 | 0.0526 | 0.0611 |
| 2.99 to 3.21 | 0.1175 | 0.0645 | 0.0186 | 0.0343 |
| 3.21 to 3.42 | 0.0587 | 0.0480 | 0.0050 | 0.0057 |
| 3.42 to 3.64 | 0.0623 | 0.0418 | 0.0136 | 0.0069 |
| 3.64 to 3.85 | 0.1521 | 0.0796 | 0.0541 | 0.0185 |
| 3.85 to 4.06 | 0.0269 | 0.0019 | 0.0221 | 0.0029 |
| 4.71 to 4.92 | 0.0050 | 0.0000 | 0.0038 | 0.0011 |
| 4.92 to 5.13 | 0.0950 | 0.0005 | 0.0722 | 0.0223 |
| 5.13 to 5.35 | 0.0031 | 0.0000 | 0.0026 | 0.0004 |
| 5.35 to 5.56 | 0.0969 | 0.0001 | 0.0827 | 0.0140 |
| 5.99 to 6.20 | 0.0043 | 0.0000 | 0.0043 | 0.0000 |
| 6.20 to 6.42 | 0.0957 | 0.0000 | 0.0952 | 0.0004 |

#### Heat capacity and entropy

With x = hν/kT, a mode adds k·x²eˣ/(eˣ − 1)² to the heat capacity, k[x/(eˣ − 1) − ln(1 − e⁻ˣ)] to the entropy, and hν/2 + kT ln(1 − e⁻ˣ) to the free energy. These are averaged over the mesh, and given per atom. The mean square frequency is 7.34 THz², which corresponds to a Debye temperature of (h/k)·√(5⟨ν²⟩/3) = 168 K.

| T (K) | Free energy (meV) | Energy (meV) | Entropy (k) | Cv (k) | Cv (J/(g K)) |
| --- | --- | --- | --- | --- | --- |
| 0 | 14.39 | 14.39 | 0.0000 | 0.0000 | 0.0000 |
| 30 | 13.59 | 15.88 | 0.8857 | 1.3687 | 0.0768 |
| 40 | 12.63 | 17.23 | 1.3353 | 1.7550 | 0.0985 |
| 50 | 11.29 | 18.87 | 1.7585 | 2.0328 | 0.1141 |
| 75 | 6.48 | 23.75 | 2.6706 | 2.4433 | 0.1371 |
| 100 | −0.09 | 29.25 | 3.4046 | 2.6472 | 0.1485 |
| 125 | −8.09 | 35.09 | 4.0085 | 2.7593 | 0.1548 |
| 150 | −17.29 | 41.11 | 4.5180 | 2.8262 | 0.1586 |
| 200 | −38.61 | 53.46 | 5.3422 | 2.8977 | 0.1626 |
| 250 | −63.08 | 66.03 | 5.9929 | 2.9327 | 0.1645 |
| 300 | −90.09 | 78.71 | 6.5295 | 2.9522 | 0.1656 |
| 350 | −119.23 | 91.46 | 6.9856 | 2.9642 | 0.1663 |
| 400 | −150.20 | 104.25 | 7.3819 | 2.9720 | 0.1667 |
| 450 | −182.78 | 117.07 | 7.7323 | 2.9774 | 0.1671 |
| 500 | −216.78 | 129.90 | 8.0462 | 2.9813 | 0.1673 |
| 600 | −288.53 | 155.62 | 8.5903 | 2.9864 | 0.1676 |
| 700 | −364.59 | 181.37 | 9.0509 | 2.9895 | 0.1677 |
| 800 | −444.35 | 207.14 | 9.4502 | 2.9915 | 0.1678 |
| 900 | −527.33 | 232.92 | 9.8027 | 2.9929 | 0.1679 |
| 1000 | −613.19 | 258.72 | 10.1180 | 2.9939 | 0.1680 |

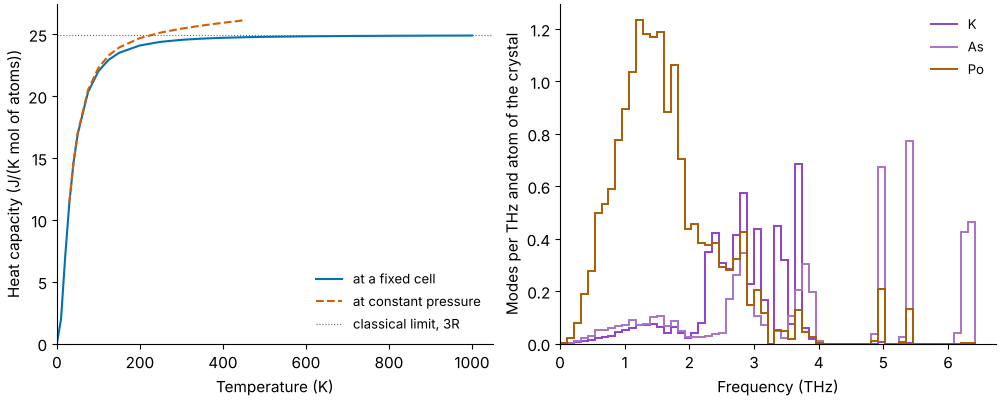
The lattice's heat capacity in S41 (left), and the density of the phonons from which it comes, divided among the elements by their shares of each mode's kinetic energy (right). The curve at constant pressure ends before the strain from warming passes 1.7% in the mean or 3% in one direction.

#### Stiffness

The cell was strained by ±0.6% in each of the six Voigt directions, with shears as engineering strains, and its atoms were relaxed each time. x, y and z are the Cartesian axes in which the conventional cell's unit vectors are a = (1.000, 0.001, −0.001), b = (−0.001, −1.000, −0.001), c = (0.004, −0.001, −1.000). Stresses are in GPa, and positive in tension.

| Strain | xx | yy | zz | yz | xz | xy | Energy (meV/atom) | Largest shift (Å) |
| --- | --- | --- | --- | --- | --- | --- | --- | --- |
| +xx | 0.191 | 0.031 | 0.076 | 0.000 | 0.001 | 0.000 | 0.140 | 0.012 |
| −xx | −0.203 | −0.032 | −0.080 | 0.000 | −0.001 | 0.000 | 0.146 | 0.012 |
| +yy | 0.031 | 0.443 | 0.123 | 0.002 | 0.000 | 0.001 | 0.325 | 0.010 |
| −yy | −0.031 | −0.459 | −0.127 | −0.002 | 0.000 | −0.004 | 0.333 | 0.010 |
| +zz | 0.075 | 0.122 | 0.274 | 0.000 | 0.000 | 0.000 | 0.201 | 0.025 |
| −zz | −0.081 | −0.128 | −0.289 | 0.000 | 0.000 | 0.000 | 0.209 | 0.023 |
| +yz | 0.000 | 0.004 | 0.000 | 0.033 | 0.000 | −0.003 | 0.024 | 0.008 |
| −yz | 0.000 | 0.000 | 0.000 | −0.033 | 0.000 | 0.003 | 0.024 | 0.008 |
| +xz | 0.000 | 0.000 | 0.000 | 0.000 | 0.031 | 0.000 | 0.023 | 0.007 |
| −xz | −0.001 | 0.001 | −0.001 | 0.000 | −0.032 | 0.000 | 0.023 | 0.007 |
| +xy | 0.000 | 0.005 | −0.001 | −0.003 | 0.000 | 0.030 | 0.022 | 0.005 |
| −xy | 0.000 | −0.001 | 0.000 | 0.003 | 0.000 | −0.032 | 0.023 | 0.005 |

Each column of the stiffness is the difference between two such stresses over 0.012. So C₁₁ = (0.191 − (−0.203))/0.012 = 32.8 GPa. Making the matrix symmetric and giving it the relaxed structure's symmetry changes no entry by more than 0.1 GPa.

| C (GPa) | xx | yy | zz | yz | xz | xy |
| --- | --- | --- | --- | --- | --- | --- |
| xx | 32.8 | 5.2 | 13.0 | 0.0 | 0.1 | 0.0 |
| yy | 5.2 | 75.2 | 20.9 | 0.3 | −0.1 | 0.4 |
| zz | 13.0 | 20.9 | 46.9 | 0.0 | 0.0 | 0.0 |
| yz | 0.0 | 0.3 | 0.0 | 5.5 | 0.0 | −0.5 |
| xz | 0.1 | −0.1 | 0.0 | 0.0 | 5.3 | 0.0 |
| xy | 0.0 | 0.4 | 0.0 | −0.5 | 0.0 | 5.2 |

Its least eigenvalue is 4.8 GPa, so it resists every strain. Its inverse is the compliance S, and one over the sum of S's upper left nine entries is the static bulk modulus under even pressure, 22.6 GPa.

#### Grüneisen parameters

The force constants were calculated again in each of the twelve strained cells. A mode with eigenvector e and angular frequency ω then has γᵢ = −⟨e|∂D/∂εᵢ|e⟩/(2ω²) = −∂ln ω/∂εᵢ, where D is the dynamical matrix, and its volume parameter is the mean of γ along x, y and z. The optical modes at Γ are these. Modes within 0.005 THz share their mean. No separate long-range electric term is added to the phonons, so the splitting of longitudinal from transverse optical modes is missing at Γ and rough near it.

| Mode | THz | Mostly | γ xx | γ yy | γ zz | γ volume |
| --- | --- | --- | --- | --- | --- | --- |
| 4 | 0.48 | Po 85% | 2.65 | −0.37 | 1.85 | 1.37 |
| 5 | 0.53 | Po 91% | 0.00 | −5.36 | 1.10 | −1.42 |
| 6 | 0.67 | Po 91% | −1.43 | −8.68 | −1.60 | −3.90 |
| 7 | 0.78 | Po 95% | −1.14 | −6.90 | −1.10 | −3.05 |
| 8 | 0.84 | Po 81% | 1.77 | −2.09 | −0.44 | −0.25 |
| 9 | 0.91 | Po 85% | 0.18 | −1.13 | 3.84 | 0.96 |
| 10 | 0.98 | Po 89% | −1.50 | −7.62 | −1.26 | −3.46 |
| 11 | 1.12 | Po 97% | 0.33 | −3.20 | −1.06 | −1.31 |
| 12 | 1.16 | Po 86% | 1.68 | −0.50 | 3.31 | 1.50 |
| 13 | 1.23 | Po 83% | 0.03 | −5.15 | 1.17 | −1.32 |
| 14 | 1.26 | Po 89% | 0.80 | −4.57 | 2.56 | −0.41 |
| 15 | 1.32 | Po 99% | 3.42 | 0.23 | 2.38 | 2.01 |
| 16 | 1.34 | Po 87% | 1.11 | −3.22 | 0.76 | −0.45 |
| 17 | 1.36 | Po 87% | 1.42 | −0.89 | 2.96 | 1.16 |
| 18 | 1.40 | Po 82% | −0.07 | −4.12 | 1.24 | −0.98 |
| 19 | 1.48 | Po 93% | 3.05 | −0.73 | 2.55 | 1.62 |
| 20 | 1.50 | Po 90% | 0.97 | −3.53 | 1.63 | −0.31 |
| 21 | 1.51 | Po 79% | 0.95 | −3.92 | 1.18 | −0.59 |
| 22 | 1.58 | Po 93% | 2.72 | −0.72 | 2.50 | 1.50 |
| 23 | 1.59 | Po 91% | 1.92 | −2.34 | 1.43 | 0.34 |
| 24 | 1.64 | Po 89% | 1.99 | −2.41 | 1.30 | 0.29 |
| 25 | 1.78 | Po 82% | 0.59 | −2.61 | 1.51 | −0.17 |
| 26 | 1.78 | Po 74% | 0.88 | −2.81 | 1.36 | −0.19 |
| 27 | 2.09 | Po 86% | 1.68 | 0.32 | 5.86 | 2.62 |
| 28 | 2.17 | Po 86% | 1.68 | 0.11 | 5.76 | 2.52 |
| 29 | 2.19 | Po 66% | 0.45 | −1.51 | 1.88 | 0.27 |
| 30 | 2.31 | Po 87% | 0.66 | −1.63 | 3.03 | 0.68 |
| 31 | 2.37 | Po 72% | 1.46 | 3.44 | 2.76 | 2.56 |
| 32 | 2.44 | K 48% | 1.14 | −0.46 | 1.93 | 0.87 |
| 33 | 2.45 | Po 68% | 1.78 | 2.77 | 2.35 | 2.30 |
| 34 | 2.51 | K 51% | 1.14 | −0.90 | 2.51 | 0.91 |
| 35 | 2.53 | Po 72% | 1.22 | 3.32 | 2.66 | 2.40 |
| 36 | 2.60 | Po 54% | 1.68 | 2.94 | 1.88 | 2.16 |
| 37 | 2.70 | Po 52% | 0.61 | 1.16 | 2.24 | 1.34 |
| 38 | 2.71 | K 51% | 0.61 | 1.16 | 2.24 | 1.34 |
| 39 | 2.73 | Po 51% | 0.46 | −0.47 | 1.81 | 0.60 |
| 40 | 2.74 | Po 69% | 0.73 | 3.05 | 2.23 | 2.00 |
| 41 | 2.77 | K 73% | 1.11 | −0.28 | 2.64 | 1.16 |
| 42 | 2.77 | K 50% | 1.18 | 2.09 | 2.80 | 2.02 |
| 43 | 2.81 | Po 39% | 0.88 | −0.48 | 1.95 | 0.78 |
| 44 | 2.86 | K 49% | 2.17 | 1.32 | 3.32 | 2.27 |
| 45 | 2.87 | As 50% | 0.91 | 0.56 | 4.47 | 1.98 |
| 46 | 3.00 | Po 50% | 0.58 | 2.67 | 2.40 | 1.88 |
| 47 | 3.10 | K 38% | 1.98 | 1.43 | 2.63 | 2.01 |
| 48 | 3.15 | Po 54% | 1.34 | 2.10 | 2.20 | 1.88 |
| 49 | 3.42 | K 79% | 3.11 | 0.68 | 0.33 | 1.38 |
| 50 | 3.44 | K 80% | 3.33 | 0.67 | 0.43 | 1.48 |
| 51 | 3.66 | K 83% | 1.74 | 1.80 | 2.05 | 1.86 |
| 52 | 3.70 | K 81% | 1.41 | 1.50 | 2.09 | 1.67 |
| 53 | 3.81 | As 92% | 0.40 | −0.17 | 3.13 | 1.12 |
| 54 | 3.82 | As 92% | 0.36 | −0.15 | 3.29 | 1.17 |
| 55 | 4.93 | As 77% | 0.34 | −0.46 | −0.26 | −0.13 |
| 56 | 5.00 | As 78% | 0.42 | −0.47 | −0.26 | −0.10 |
| 57 | 5.37 | As 85% | 0.06 | −0.32 | −0.43 | −0.23 |
| 58 | 5.37 | As 85% | 0.06 | −0.32 | −0.43 | −0.23 |
| 59 | 6.19 | As 99% | −0.28 | −0.42 | −0.81 | −0.51 |
| 60 | 6.26 | As 99% | −0.29 | −0.43 | −0.90 | −0.54 |

Over the whole mesh, with the branches numbered by frequency at each wave vector:

| Branch | Range (THz) | Mean γ | Its standard deviation | Heat capacity at 300 K (k) | Mostly |
| --- | --- | --- | --- | --- | --- |
| 1 | 0.18i to 0.61 | 6.53 | 14.42 | 0.961 | Po 87% |
| 2 | 0.16 to 0.68 | 2.94 | 4.79 | 0.999 | Po 87% |
| 3 | 0.21 to 0.79 | 2.18 | 3.08 | 0.999 | Po 87% |
| 4 | 0.40 to 0.93 | 2.61 | 2.65 | 0.999 | Po 86% |
| 5 | 0.48 to 1.01 | 2.26 | 2.23 | 0.999 | Po 87% |
| 6 | 0.63 to 1.05 | 1.96 | 2.72 | 0.998 | Po 87% |
| 7 | 0.66 to 1.06 | 1.49 | 2.01 | 0.998 | Po 87% |
| 8 | 0.73 to 1.12 | 1.58 | 1.79 | 0.998 | Po 87% |
| 9 | 0.86 to 1.14 | 1.20 | 0.96 | 0.998 | Po 86% |
| 10 | 0.92 to 1.16 | 0.91 | 1.29 | 0.998 | Po 87% |
| 11 | 0.95 to 1.22 | 1.18 | 0.99 | 0.997 | Po 89% |
| 12 | 1.03 to 1.26 | 1.38 | 0.98 | 0.997 | Po 89% |
| 13 | 1.05 to 1.29 | 1.10 | 0.89 | 0.997 | Po 90% |
| 14 | 1.13 to 1.31 | 1.08 | 0.91 | 0.997 | Po 90% |
| 15 | 1.18 to 1.36 | 1.52 | 0.83 | 0.997 | Po 90% |
| 16 | 1.21 to 1.39 | 1.18 | 0.80 | 0.996 | Po 90% |
| 17 | 1.27 to 1.41 | 1.05 | 0.92 | 0.996 | Po 88% |
| 18 | 1.29 to 1.44 | 0.95 | 1.04 | 0.996 | Po 88% |
| 19 | 1.31 to 1.51 | 1.32 | 0.78 | 0.996 | Po 88% |
| 20 | 1.37 to 1.52 | 1.35 | 0.83 | 0.996 | Po 86% |
| 21 | 1.39 to 1.57 | 1.29 | 0.78 | 0.995 | Po 87% |
| 22 | 1.42 to 1.59 | 1.28 | 0.67 | 0.995 | Po 88% |
| 23 | 1.47 to 1.62 | 1.28 | 0.72 | 0.995 | Po 88% |
| 24 | 1.51 to 1.67 | 1.18 | 0.56 | 0.995 | Po 88% |
| 25 | 1.55 to 1.78 | 1.13 | 0.76 | 0.994 | Po 87% |
| 26 | 1.59 to 1.82 | 1.13 | 0.76 | 0.994 | Po 86% |
| 27 | 1.63 to 2.08 | 1.82 | 0.64 | 0.993 | Po 89% |
| 28 | 1.65 to 2.14 | 1.65 | 0.77 | 0.993 | Po 90% |
| 29 | 1.69 to 2.18 | 1.38 | 0.79 | 0.993 | Po 85% |
| 30 | 1.73 to 2.29 | 1.31 | 0.66 | 0.992 | Po 89% |
| 31 | 1.76 to 2.37 | 1.78 | 0.52 | 0.991 | Po 79% |
| 32 | 1.81 to 2.45 | 1.65 | 0.45 | 0.991 | Po 73% |
| 33 | 1.83 to 2.45 | 1.75 | 0.39 | 0.990 | Po 73% |
| 34 | 1.88 to 2.50 | 1.79 | 0.44 | 0.990 | Po 74% |
| 35 | 1.97 to 2.54 | 1.77 | 0.36 | 0.989 | Po 71% |
| 36 | 2.00 to 2.59 | 1.71 | 0.30 | 0.989 | Po 71% |
| 37 | 2.31 to 2.68 | 1.08 | 0.36 | 0.987 | K 49% |
| 38 | 2.34 to 2.71 | 1.13 | 0.33 | 0.987 | K 50% |
| 39 | 2.40 to 2.72 | 1.48 | 0.33 | 0.986 | K 52% |
| 40 | 2.45 to 2.75 | 1.41 | 0.26 | 0.985 | K 50% |
| 41 | 2.66 to 2.78 | 1.66 | 0.20 | 0.984 | K 46% |
| 42 | 2.71 to 2.83 | 1.47 | 0.29 | 0.984 | K 43% |
| 43 | 2.77 to 2.85 | 1.32 | 0.24 | 0.983 | K 42% |
| 44 | 2.79 to 2.90 | 1.29 | 0.28 | 0.983 | K 42% |
| 45 | 2.83 to 3.03 | 1.57 | 0.34 | 0.982 | K 38% |
| 46 | 2.87 to 3.08 | 1.43 | 0.30 | 0.981 | K 55% |
| 47 | 3.01 to 3.11 | 1.74 | 0.31 | 0.980 | K 59% |
| 48 | 3.02 to 3.18 | 1.75 | 0.13 | 0.980 | K 50% |
| 49 | 3.34 to 3.43 | 1.37 | 0.08 | 0.976 | K 81% |
| 50 | 3.40 to 3.47 | 1.48 | 0.08 | 0.975 | K 83% |
| 51 | 3.56 to 3.69 | 1.59 | 0.25 | 0.972 | K 67% |
| 52 | 3.58 to 3.72 | 1.49 | 0.27 | 0.971 | K 63% |
| 53 | 3.68 to 3.92 | 1.12 | 0.20 | 0.970 | As 67% |
| 54 | 3.71 to 3.96 | 1.14 | 0.25 | 0.969 | As 61% |
| 55 | 4.90 to 4.98 | −0.12 | 0.01 | 0.949 | As 76% |
| 56 | 4.95 to 5.02 | −0.12 | 0.01 | 0.949 | As 76% |
| 57 | 5.34 to 5.38 | −0.22 | 0.01 | 0.941 | As 86% |
| 58 | 5.36 to 5.40 | −0.21 | 0.01 | 0.940 | As 85% |
| 59 | 6.19 to 6.36 | −0.46 | 0.05 | 0.920 | As 99% |
| 60 | 6.26 to 6.42 | −0.50 | 0.04 | 0.919 | As 100% |

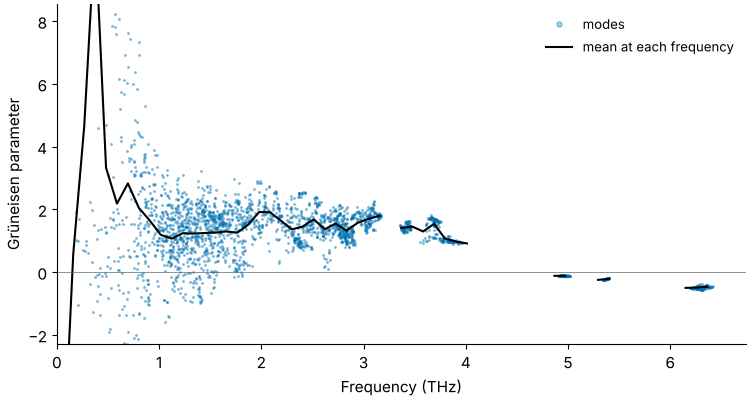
The volume Grüneisen parameters of 2,500 modes of S41 picked at random from the mesh, of which 35 lie outside the plot. A positive one softens as the crystal swells. Modes with a negative one hold 15.5% of the heat capacity at 300 K.

#### Expansion to first order

Warming at a fixed cell builds up a thermal pressure, positive in compression, whose slope with temperature is Σ c·γᵢ/V over the modes, where c is a mode's heat capacity. Letting the cell yield turns that into α = S·Σ c·γ/V. At 300 K, Cv = 2.9522 k per atom and V = 38.872 Å³ per atom, so Cv/V = 1.0486 MPa/K.

| Direction | γ, weighted by heat capacity | Thermal pressure's slope (MPa/K) | α (10⁻⁶/K) |
| --- | --- | --- | --- |
| xx | 1.201 | 1.259 | 24.75 |
| yy | 1.181 | 1.239 | 5.78 |
| zz | 1.831 | 1.920 | 31.48 |
| yz | 0.101 | 0.106 | 22.18 |
| xz | 0.316 | 0.332 | 61.78 |
| xy | 0.180 | 0.189 | 37.60 |

The first three add up to a volume coefficient of 62.0×10⁻⁶/K, and the shears are engineering strains. The tensor's principal values are −8.5, 4.1, 66.4×10⁻⁶/K. Zero-point motion alone swells the static cell by 0.27% in volume. The heat capacity at constant pressure adds T·V·α·C·α, which is 0.1087 k per atom at 300 K.

| T (K) | γ = αBV/Cv | α along a (10⁻⁶/K) | along b | along c | α volume | Volume over the static one (%) | Cp (J/(K mol of atoms)) |
| --- | --- | --- | --- | --- | --- | --- | --- |
| 30 | 1.601 | 13.28 | 4.05 | 16.84 | 34.37 | 0.317 | 11.412 |
| 40 | 1.536 | 16.20 | 4.75 | 21.13 | 42.30 | 0.356 | 14.653 |
| 50 | 1.496 | 18.30 | 5.13 | 24.05 | 47.71 | 0.401 | 16.997 |
| 75 | 1.432 | 21.33 | 5.53 | 27.81 | 54.91 | 0.531 | 20.497 |
| 100 | 1.397 | 22.74 | 5.67 | 29.36 | 58.02 | 0.672 | 22.278 |
| 125 | 1.376 | 23.48 | 5.74 | 30.11 | 59.58 | 0.820 | 23.293 |
| 150 | 1.363 | 23.92 | 5.77 | 30.52 | 60.46 | 0.970 | 23.931 |
| 200 | 1.349 | 24.37 | 5.80 | 30.93 | 61.35 | 1.275 | 24.685 |
| 250 | 1.343 | 24.58 | 5.81 | 31.12 | 61.78 | 1.583 | 25.132 |
| 300 | 1.339 | 24.70 | 5.82 | 31.23 | 62.01 | 1.892 | 25.450 |
| 350 | 1.336 | 24.78 | 5.83 | 31.29 | 62.15 | 2.203 | 25.704 |
| 400 | 1.335 | 24.82 | 5.83 | 31.33 | 62.24 | 2.513 | 25.924 |
| 450 | 1.334 | 24.86 | 5.83 | 31.36 | 62.30 | 2.825 | 26.123 |

Under 30 K the mesh is too coarse for the few modes that count. By 500 K the strain from warming has passed 1.7% in the mean or 3% in one direction, and a theory of first order gives no value.

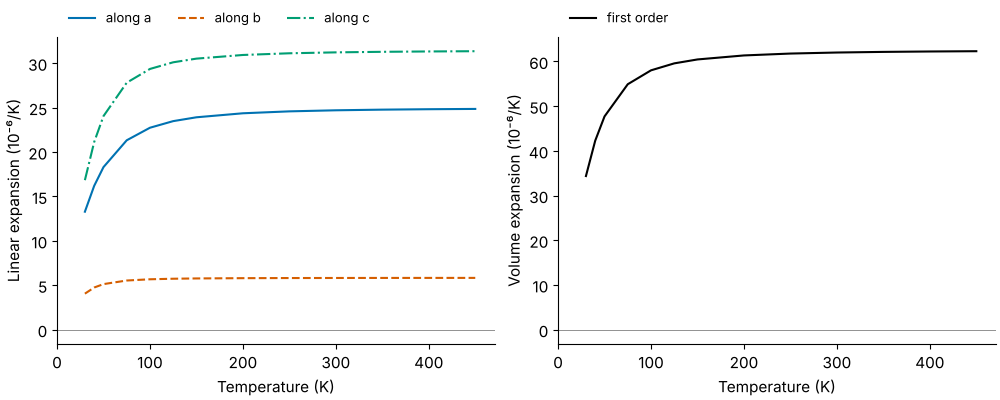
The coefficients of thermal expansion of S41, along the conventional cell's axes to first order (left) and of its volume (right). The first-order curves end before the strain from warming passes 1.7% in the mean or 3% in one direction.

#### The quasi-harmonic approximation over volume

At each of these volumes the cell's shape and the atoms were relaxed in the static potential, and the phonons were calculated again. Energies are in meV per atom, the static one being measured from the static minimum.

| Change (%) | Volume (Å³/atom) | Static energy | Static pressure (GPa) | Lowest mode (THz) | Mean (THz) | Phonons' free energy at 0 K | 300 K | 600 K | 900 K | In the fit |
| --- | --- | --- | --- | --- | --- | --- | --- | --- | --- | --- |
| 0.0 | 38.872 | 0.00 | 0.000 | 0.18i | 2.320 | 14.39 | −90.09 | −288.53 | −527.33 | no |
| 1.0 | 39.261 | 0.27 | −0.219 | 0.29i | 2.296 | 14.24 | −91.14 | −290.60 | −530.40 | no |
| 2.0 | 39.650 | 1.05 | −0.422 | 0.38i | 2.269 | 14.08 | −91.59 | −291.15 | −530.95 | no |
| 3.5 | 40.233 | 3.10 | −0.700 | 0.54i | 2.228 | 13.84 | −93.06 | −293.78 | −534.64 | no |
| 5.0 | 40.816 | 6.10 | −0.946 | 0.70i | 2.185 | 13.59 | −93.14 | −293.11 | −532.90 | no |
| 7.0 | 41.593 | 11.40 | −1.227 | 0.86i | 2.130 | 13.28 | −94.05 | −294.20 | −533.91 | no |
| 9.5 | 42.565 | 19.71 | −1.499 | 0.99i | 2.068 | 12.92 | −96.13 | −297.82 | −538.87 | no |

The scan's 2 volumes below the static one aren't shown, and the fit uses none of them.

Modes that are imaginary or under 0.1 THz are left out of the sums, and take their entropy with them. So the fit uses the longest run of volumes round the static one in which a real lowest mode keeps a third of its frequency, the share that is left out changes by under 0.05%, the cell relaxed, and the results lie on smooth curves.

Fewer than five volumes remain, or the least free energy lies outside them even at 0 K, so this route gives no value.

#### Error bars

The first-order calculation was repeated with a supercell of 80 atoms, a mesh of 10×6×4 and strains of ±1.0%. Its lowest mode is 0.14i THz. At 300 K the two runs give the following.

| Run | α along a (10⁻⁶/K) | along b | along c | α volume | γ = αBV/Cv | Static B (GPa) | Cp (J/(K mol of atoms)) | Entropy (J/(K mol of atoms)) |
| --- | --- | --- | --- | --- | --- | --- | --- | --- |
| Main | 24.70 | 5.82 | 31.23 | 62.01 | 1.34 | 22.64 | 25.45 | 54.29 |
| Repeated | 24.95 | 5.30 | 34.72 | 65.29 | 1.41 | 22.65 | 25.48 | 54.26 |

The potential was tested against r²SCAN+rVV10 in a cell of 20 atoms of S41, at rest and with every atom moved at random by about 0.06 Å along each axis, one way and then the opposite way. The part of the forces that changes sign is harmonic, and the part that keeps its sign is anharmonic.

| Part | DFT's rms force (eV/Å) | The potential's over DFT's, by least squares | Rms miss |
| --- | --- | --- | --- |
| Harmonic | 0.2694 | 0.94 | 16% |
| Anharmonic | 0.0304 | 0.83 | 42% |

Scaling each set of constants to match DFT gives a further row. The expansion goes as the cubic constants over the square of the harmonic ones, γ as their plain ratio, B as the harmonic ones, and the entropy as −1.5R times their logarithm.

| Value | Source | Arithmetic | Change |
| --- | --- | --- | --- |
| Volume expansion, first order (10⁻⁶/K) | supercell, mesh and strain | 65.29 − 62.01 | 3.28 |
| Volume expansion, first order (10⁻⁶/K) | the potential against DFT | 62.01 × (0.94²/0.83 − 1) | 4.00 |
| Grüneisen parameter, αBV/Cv | supercell, mesh and strain | 1.41 − 1.34 | 0.07 |
| Grüneisen parameter, αBV/Cv | the potential against DFT | 1.34 × (0.94/0.83 − 1) | 0.18 |
| Cp (J/(K mol of atoms)) | supercell, mesh and strain | 25.48 − 25.45 | 0.03 |
| Cp (J/(K mol of atoms)) | the expansion's bar | 2 × 5.17/78.97 × 0.90, which is Cp − Cv; 78.97 is the sum of the principal expansions without their signs | 0.12 |
| Vibrational entropy (J/(K mol of atoms)) | supercell, mesh and strain | 54.26 − 54.29 | −0.03 |
| Vibrational entropy (J/(K mol of atoms)) | the potential against DFT | 1.5R × ln 0.94 | −0.77 |
| Static bulk modulus (GPa) | supercell, mesh and strain | 22.65 − 22.64 | 0.01 |
| Static bulk modulus (GPa) | the potential against DFT | 22.64 × (1/0.94 − 1) | 1.45 |

A value's bar is the root of the sum of the squares of its changes, and at least one in the last place that is printed.

### The polymorph's values

| At 300 K | Value | Error bar | The bar covers |
| --- | --- | --- | --- |
| Volume expansion, first order (10⁻⁶/K) | 62.0 | ±5.2 | supercell, mesh and strain; the potential against DFT |
| Grüneisen parameter, αBV/Cv | 1.34 | ±0.19 | supercell, mesh and strain; the potential against DFT |
| Cp (J/(K mol of atoms)) | 25.45 | ±0.12 | supercell, mesh and strain; the expansion's bar |
| Vibrational entropy (J/(K mol of atoms)) | 54.29 | ±0.77 | supercell, mesh and strain; the potential against DFT |
| Static bulk modulus (GPa) | 22.6 | ±1.5 | supercell, mesh and strain; the potential against DFT |
| Cp (J/(g K)) | 0.172 | ±0.001 | supercell, mesh and strain; the expansion's bar |
| Debye temperature of the hot limit, from the mean square frequency (K) | 168 | not calculated | nothing |

The linear expansion of S41 at 300 K, to first order and in 10⁻⁶/K, is:

| Run | Along a | Along b | Along c | Least principal value | Middle | Greatest |
| --- | --- | --- | --- | --- | --- | --- |
| Main | 24.7 | 5.8 | 31.2 | −8.5 | 4.1 | 66.4 |
| Repeated with other settings | 25.0 | 5.3 | 34.7 | −6.5 | 10.5 | 61.3 |

As a test, six supercells were drawn from the harmonic phonons' own distribution of displacements, with zero-point motion. This is the rms force that the harmonic constants miss in them, as a share of the whole, at the first of 100, 300 and 600 K where it passes 40%. A large share need not shift an element's mean frequency much.

| T (K) | All atoms of S41 | K | As | Po |
| --- | --- | --- | --- | --- |
| 100 | 35% | 20% | 26% | 41% |
| 300 | 61% | 33% | 49% | 66% |

No bar covers anharmonicity beyond the quasi-harmonic level or the functional's error. The test against DFT enters only as overall ratios of the forces in a fixed cell, and strains nothing, so the potential's error can be far over these bars, most of all in the bulk modulus. For S41 the route over volume gave too little to compare with, so the expansion's bar lacks the two theories' difference, which may be its largest part. As relaxed in the potential, S41 has only the symmetry P1 within the tolerance used, so tensors' entries that DFT's Cm forbids, and small differences between its equal sites, shouldn't be trusted. This potential isn't exactly invariant under rotation, so that need not be a real distortion. With the force constants interpolated between the supercell's own wave vectors, S41 has imaginary modes down to 0.28i THz, which are left out of any sum that meets them. At q = (0, 0, −1/2) in the conventional cell's reciprocal axes, interpolation gives 0.28i THz, and a supercell that holds that wave vector gives 0.27i THz. So the potential has a weak instability there, and values that hang on the lowest modes are unsure. In S41 61% of the rms force at 300 K isn't harmonic, so its values at that temperature and above are rough. For Po in S41 41% of the rms force isn't harmonic at 100 K, so that element's motion is rough from there. No separate long-range electric term is added to the phonons, so the splitting of longitudinal from transverse optical modes is missing at Γ and rough near it. Values above room temperature assume that the phase survives. The electrons' heat capacity is left out.

## Thermal conductivity of the lattice of polymorph S41

The potential here is PET-MAD (pet-mad-s v1.6.0), an open one that learned r²SCAN and covers these elements. It has no spin–orbit coupling, and no bar covers that. Po is given a mass of 208.98, and the heat and damage of radioactive decay are left out.

Phonons carry heat in two ways. Each mode travels as a particle until it is scattered, which gives κ = Σ c·v·v·τ/V from its heat capacity c, group velocity v and lifetime τ. Where branches lie closer together than their widths, heat also passes between them like a wave. That second part, the coherence, comes from the terms of the Green–Kubo formula that join two different branches at one wave vector, each weighted by a Lorentzian of their difference in frequency with the sum of their widths. It is negligible in simple crystals, but its share grows with temperature, and it can dominate in large or soft cells. Both need the modes' widths, and so the cubic part of the energy.

### Polymorph S41

The structure (20 atoms in the primitive cell) is at rest in the potential, and its harmonic constants come from a supercell of 120 atoms.

#### How anharmonic it is

Six supercells were drawn at each temperature from the harmonic phonons' own distribution of displacements, with zero-point motion and without modes under 0.3 THz. The measure is the rms of the force that the harmonic constants miss, over the rms of the whole force. Perturbation theory is taken here to be rough where that passes 0.4.

| T (K) | All atoms | K | As | Po |
| --- | --- | --- | --- | --- |
| 100 | 0.347 | 0.201 | 0.255 | 0.412 |
| 300 | 0.607 | 0.328 | 0.488 | 0.658 |
| 600 | 0.975 | 0.494 | 0.980 | 0.975 |

#### Third-order force constants

Each atom of the primitive cell was moved by ±0.03 Å along each axis, together with each atom within 6.97 Å of it, in a supercell of 80 atoms. That took 26,064 supercells. From the force F on a third atom, Φ = −[F(+,+) − F(+,−) − F(−,+) + F(−,−)]/(4h²), where h is the step. The constants were kept for the 13,958 ordered sets of three atoms, the first in the primitive cell, that all lie within that range of one another. They should not depend on the order of the three, and averaging over the orders changed them by 0.92%. They should also sum to zero over any one atom, since moving the whole crystal costs nothing. The cut-off breaks that rule slightly, and restoring it changed them by 3.17%.

#### Widths

A mode decays into two others, or merges with one, at a rate given by the golden rule, and its width is that rate over 2π. The sum runs over a mesh of 350 wave vectors, of which 176 are distinct, with tetrahedra for the conservation of energy. Natural isotopes add a width that doesn't depend on temperature. Widths here are full widths in THz, and a lifetime is τ = 1/(2π × width). These are the optical modes at Γ. The rule fails for a mode that is wider than its frequency, and overstates the isotopes' width in a flat branch. No separate long-range electric term is added to the phonons, so the splitting of longitudinal from transverse optical modes is missing at Γ and rough near it.

| Mode | THz | Width at 100 K | 300 K | 600 K | From isotopes | Lifetime at 300 K (ps) |
| --- | --- | --- | --- | --- | --- | --- |
| 4 | 0.48 | 0.0071 | 0.0221 | 0.0443 | 0.0000 | 7.21 |
| 5 | 0.53 | 0.0151 | 0.0464 | 0.0931 | 0.0000 | 3.43 |
| 6 | 0.67 | 0.0327 | 0.1000 | 0.2003 | 0.0000 | 1.59 |
| 7 | 0.78 | 0.0226 | 0.0693 | 0.1389 | 0.0000 | 2.30 |
| 8 | 0.84 | 0.0290 | 0.0890 | 0.1783 | 0.0000 | 1.79 |
| 9 | 0.91 | 0.1313 | 0.3960 | 0.7924 | 0.0000 | 0.402 |
| 10 | 0.98 | 0.0358 | 0.1115 | 0.2239 | 0.0000 | 1.43 |
| 11 | 1.12 | 0.0260 | 0.0799 | 0.1601 | 0.0000 | 1.99 |
| 12 | 1.16 | 0.0445 | 0.1356 | 0.2716 | 0.0000 | 1.17 |
| 13 | 1.23 | 0.0477 | 0.1485 | 0.2981 | 0.0000 | 1.07 |
| 14 | 1.26 | 0.0334 | 0.1043 | 0.2093 | 0.0000 | 1.53 |
| 15 | 1.32 | 0.0189 | 0.0586 | 0.1175 | 0.0000 | 2.72 |
| 16 | 1.34 | 0.0213 | 0.0657 | 0.1316 | 0.0000 | 2.42 |
| 17 | 1.36 | 0.0752 | 0.2266 | 0.4533 | 0.0000 | 0.702 |
| 18 | 1.40 | 0.0397 | 0.1217 | 0.2440 | 0.0000 | 1.31 |
| 19 | 1.48 | 0.0518 | 0.1567 | 0.3135 | 0.0000 | 1.02 |
| 20 | 1.50 | 0.0542 | 0.1665 | 0.3338 | 0.0000 | 0.956 |
| 21 | 1.51 | 0.0459 | 0.1426 | 0.2861 | 0.0000 | 1.12 |
| 22 | 1.58 | 0.1039 | 0.3112 | 0.6224 | 0.0000 | 0.511 |
| 23 | 1.59 | 0.0284 | 0.0870 | 0.1744 | 0.0000 | 1.83 |
| 24 | 1.64 | 0.0330 | 0.1013 | 0.2030 | 0.0000 | 1.57 |
| 25 | 1.78 | 0.0768 | 0.2319 | 0.4640 | 0.0000 | 0.686 |
| 26 | 1.78 | 0.0576 | 0.1750 | 0.3504 | 0.0000 | 0.909 |
| 27 | 2.09 | 0.3755 | 1.1217 | overdamped | 0.0000 | 0.142 |
| 28 | 2.17 | 0.4532 | 1.3517 | overdamped | 0.0000 | 0.118 |
| 29 | 2.19 | 0.1982 | 0.5966 | 1.1937 | 0.0001 | 0.267 |
| 30 | 2.31 | 0.2363 | 0.7057 | 1.4110 | 0.0000 | 0.226 |
| 31 | 2.37 | 0.1294 | 0.3849 | 0.7692 | 0.0002 | 0.413 |
| 32 | 2.44 | 0.0758 | 0.2300 | 0.4605 | 0.0009 | 0.690 |
| 33 | 2.45 | 0.1015 | 0.3029 | 0.6055 | 0.0003 | 0.525 |
| 34 | 2.51 | 0.0957 | 0.2880 | 0.5761 | 0.0006 | 0.552 |
| 35 | 2.53 | 0.1275 | 0.3777 | 0.7545 | 0.0003 | 0.421 |
| 36 | 2.60 | 0.0787 | 0.2332 | 0.4659 | 0.0009 | 0.680 |
| 37 | 2.70 | 0.0984 | 0.2899 | 0.5789 | 0.0006 | 0.548 |
| 38 | 2.71 | 0.0985 | 0.2916 | 0.5825 | 0.0007 | 0.544 |
| 39 | 2.73 | 0.0697 | 0.2071 | 0.4138 | 0.0002 | 0.768 |
| 40 | 2.74 | 0.0971 | 0.2850 | 0.5687 | 0.0006 | 0.557 |
| 41 | 2.77 | 0.0757 | 0.2265 | 0.4528 | 0.0009 | 0.700 |
| 42 | 2.77 | 0.0782 | 0.2306 | 0.4605 | 0.0009 | 0.687 |
| 43 | 2.81 | 0.0694 | 0.2070 | 0.4138 | 0.0016 | 0.763 |
| 44 | 2.86 | 0.1042 | 0.3079 | 0.6149 | 0.0007 | 0.516 |
| 45 | 2.87 | 0.1019 | 0.3015 | 0.6023 | 0.0003 | 0.527 |
| 46 | 3.00 | 0.0868 | 0.2545 | 0.5079 | 0.0004 | 0.624 |
| 47 | 3.10 | 0.0949 | 0.2787 | 0.5564 | 0.0027 | 0.565 |
| 48 | 3.15 | 0.0781 | 0.2288 | 0.4566 | 0.0011 | 0.692 |
| 49 | 3.42 | 0.1553 | 0.4482 | 0.8931 | 0.0174 | 0.342 |
| 50 | 3.44 | 0.0901 | 0.2601 | 0.5183 | 0.0251 | 0.558 |
| 51 | 3.66 | 0.1230 | 0.3530 | 0.7030 | 0.0446 | 0.400 |
| 52 | 3.70 | 0.1157 | 0.3318 | 0.6608 | 0.0687 | 0.397 |
| 53 | 3.81 | 0.0594 | 0.1726 | 0.3441 | 0.0000 | 0.922 |
| 54 | 3.82 | 0.0499 | 0.1446 | 0.2882 | 0.0000 | 1.10 |
| 55 | 4.93 | 0.0166 | 0.0472 | 0.0938 | 0.0000 | 3.37 |
| 56 | 5.00 | 0.0139 | 0.0390 | 0.0775 | 0.0000 | 4.08 |
| 57 | 5.37 | 0.0151 | 0.0432 | 0.0860 | 0.0000 | 3.68 |
| 58 | 5.37 | 0.0149 | 0.0427 | 0.0850 | 0.0000 | 3.73 |
| 59 | 6.19 | 0.0073 | 0.0197 | 0.0391 | 0.0000 | 8.06 |
| 60 | 6.26 | 0.0084 | 0.0230 | 0.0455 | 0.0000 | 6.93 |

Over the whole mesh at 300 K, with the branches numbered by frequency and the means weighted by heat capacity:

| Branch | Mean THz | Heat capacity (kJ/(m³ K)) | Mean speed (km/s) | Mean width (THz) | Particle conductivity (mW/(m K)) |
| --- | --- | --- | --- | --- | --- |
| 1 | 0.43 | 17.1 | 0.959 | 0.1877 | 11.1 |
| 2 | 0.52 | 17.7 | 0.746 | 0.1539 | 12.0 |
| 3 | 0.63 | 17.7 | 0.703 | 0.1549 | 9.6 |
| 4 | 0.73 | 17.7 | 0.758 | 0.1731 | 9.5 |
| 5 | 0.80 | 17.7 | 0.763 | 0.1902 | 6.9 |
| 6 | 0.86 | 17.7 | 0.619 | 0.1847 | 3.1 |
| 7 | 0.91 | 17.7 | 0.583 | 0.1886 | 2.7 |
| 8 | 0.95 | 17.7 | 0.626 | 0.1940 | 2.8 |
| 9 | 1.02 | 17.7 | 0.437 | 0.2084 | 1.2 |
| 10 | 1.06 | 17.7 | 0.502 | 0.1997 | 1.6 |
| 11 | 1.11 | 17.7 | 0.448 | 0.2012 | 1.2 |
| 12 | 1.15 | 17.7 | 0.436 | 0.2066 | 1.1 |
| 13 | 1.19 | 17.7 | 0.351 | 0.2031 | 0.7 |
| 14 | 1.23 | 17.7 | 0.309 | 0.2045 | 0.6 |
| 15 | 1.26 | 17.7 | 0.355 | 0.2101 | 0.7 |
| 16 | 1.30 | 17.7 | 0.351 | 0.2037 | 0.7 |
| 17 | 1.34 | 17.7 | 0.288 | 0.2019 | 0.5 |
| 18 | 1.38 | 17.7 | 0.297 | 0.2143 | 0.5 |
| 19 | 1.42 | 17.7 | 0.327 | 0.2239 | 0.5 |
| 20 | 1.45 | 17.7 | 0.306 | 0.2259 | 0.5 |
| 21 | 1.49 | 17.7 | 0.312 | 0.2430 | 0.4 |
| 22 | 1.52 | 17.7 | 0.294 | 0.2403 | 0.5 |
| 23 | 1.56 | 17.7 | 0.270 | 0.2488 | 0.4 |
| 24 | 1.60 | 17.7 | 0.295 | 0.2394 | 0.4 |
| 25 | 1.66 | 17.7 | 0.416 | 0.3064 | 0.6 |
| 26 | 1.70 | 17.6 | 0.320 | 0.2602 | 0.4 |
| 27 | 1.78 | 17.6 | 0.592 | 0.4306 | 1.0 |
| 28 | 1.82 | 17.6 | 0.590 | 0.4369 | 1.0 |
| 29 | 1.87 | 17.6 | 0.642 | 0.3857 | 1.6 |
| 30 | 1.92 | 17.6 | 0.749 | 0.3927 | 2.1 |
| 31 | 2.06 | 17.6 | 0.728 | 0.3938 | 1.8 |
| 32 | 2.10 | 17.6 | 0.881 | 0.3291 | 3.4 |
| 33 | 2.18 | 17.6 | 0.832 | 0.4504 | 2.4 |
| 34 | 2.21 | 17.6 | 0.810 | 0.4686 | 2.2 |
| 35 | 2.28 | 17.6 | 0.754 | 0.4125 | 3.2 |
| 36 | 2.32 | 17.6 | 0.786 | 0.3922 | 3.0 |
| 37 | 2.45 | 17.5 | 0.536 | 0.3410 | 1.7 |
| 38 | 2.48 | 17.5 | 0.588 | 0.3051 | 1.9 |
| 39 | 2.59 | 17.5 | 0.364 | 0.2806 | 0.6 |
| 40 | 2.62 | 17.5 | 0.355 | 0.2782 | 0.6 |
| 41 | 2.73 | 17.5 | 0.181 | 0.4036 | 0.1 |
| 42 | 2.77 | 17.5 | 0.187 | 0.3210 | 0.1 |
| 43 | 2.81 | 17.5 | 0.172 | 0.3147 | 0.1 |
| 44 | 2.84 | 17.5 | 0.208 | 0.2839 | 0.2 |
| 45 | 2.90 | 17.4 | 0.313 | 0.3231 | 0.3 |
| 46 | 2.96 | 17.4 | 0.340 | 0.2522 | 0.5 |
| 47 | 3.06 | 17.4 | 0.178 | 0.2537 | 0.1 |
| 48 | 3.11 | 17.4 | 0.254 | 0.2925 | 0.2 |
| 49 | 3.39 | 17.3 | 0.113 | 0.3515 | 0.0 |
| 50 | 3.44 | 17.3 | 0.110 | 0.3585 | 0.0 |
| 51 | 3.65 | 17.3 | 0.177 | 0.3391 | 0.2 |
| 52 | 3.69 | 17.3 | 0.174 | 0.3334 | 0.2 |
| 53 | 3.78 | 17.2 | 0.358 | 0.2485 | 0.7 |
| 54 | 3.82 | 17.2 | 0.354 | 0.2642 | 0.7 |
| 55 | 4.95 | 16.9 | 0.099 | 0.0454 | 0.2 |
| 56 | 4.98 | 16.8 | 0.091 | 0.0412 | 0.2 |
| 57 | 5.36 | 16.7 | 0.052 | 0.0389 | 0.1 |
| 58 | 5.38 | 16.7 | 0.053 | 0.0392 | 0.1 |
| 59 | 6.28 | 16.3 | 0.201 | 0.0182 | 2.1 |
| 60 | 6.34 | 16.3 | 0.183 | 0.0238 | 1.4 |

The heat capacity comes to 1.05 MJ/(m³ K), and the last column to 0.105 W/(m K). The mean mode moves at 0.42 km/s and has a width of 0.26 THz, against a mean spacing between branches of 6.42/60 = 0.11 THz. Weighted by the particle conductivity, the median speed is 1.05 km/s, the median lifetime 1.2 ps and the median mean free path 1.3 nm.

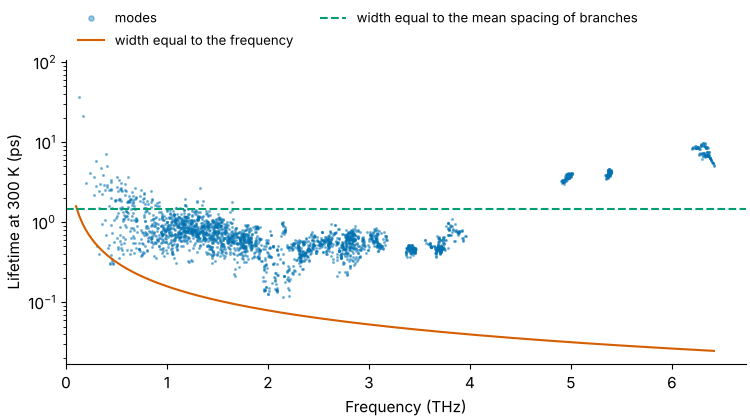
The lifetimes at 300 K of 2,500 modes of S41, picked at random from the mesh's distinct wave vectors. Modes below the dashed line overlap their neighbours, as do some above it where branches crowd. Below the solid line a mode would hardly oscillate, and 7 of those drawn lie there.

#### The conductivity

Conductivities are in W/(m K). x, y and z are the Cartesian axes in which the conventional cell's unit vectors are a = (1.000, 0.001, −0.001), b = (−0.001, −1.000, −0.001), c = (0.004, −0.001, −1.000).

| T (K) | xx | yy | zz | yz | xz | xy | Mean as particles | Mean between branches | Mean in total | Width ÷ frequency, capped at 100%, mean by heat capacity |
| --- | --- | --- | --- | --- | --- | --- | --- | --- | --- | --- |
| 50 | 0.394 | 1.145 | 0.520 | −0.016 | 0.000 | 0.007 | 0.574 | 0.112 | 0.686 | 2.7% |
| 100 | 0.229 | 0.742 | 0.387 | −0.008 | −0.001 | 0.004 | 0.303 | 0.150 | 0.453 | 5.2% |
| 150 | 0.180 | 0.581 | 0.334 | −0.006 | −0.001 | 0.002 | 0.206 | 0.159 | 0.365 | 7.6% |
| 200 | 0.156 | 0.492 | 0.305 | −0.005 | −0.001 | 0.002 | 0.156 | 0.162 | 0.318 | 10.1% |
| 300 | 0.132 | 0.395 | 0.271 | −0.003 | −0.002 | 0.001 | 0.105 | 0.162 | 0.266 | 14.9% |
| 400 | 0.120 | 0.342 | 0.251 | −0.003 | −0.002 | 0.001 | 0.079 | 0.159 | 0.237 | 19.8% |
| 500 | 0.112 | 0.307 | 0.236 | −0.002 | −0.002 | 0.001 | 0.063 | 0.155 | 0.218 | 24.5% |
| 600 | 0.107 | 0.282 | 0.224 | −0.002 | −0.002 | 0.001 | 0.053 | 0.152 | 0.204 | 29.2% |
| 750 | 0.101 | 0.255 | 0.210 | −0.002 | −0.002 | 0.000 | 0.042 | 0.147 | 0.189 | 35.7% |
| 900 | 0.097 | 0.235 | 0.198 | −0.002 | −0.002 | 0.000 | 0.035 | 0.142 | 0.177 | 42.0% |

At 300 K the principal values are 0.132, 0.271 and 0.395, and the terms between branches give 61% of the mean. From 300 to 600 K the mean goes as T to the power −0.38, where particles with a classical heat capacity would give −1. The value at 50 K hangs on few modes, and is the least sure.

With the heat capacity C, the mean conductivity gives the diffusivity κ/C, which sets how fast a change of temperature spreads, and the effusivity √(κC), which sets how much heat a surface takes up.

| T (K) | κ (W/(m K)) | C (MJ/(m³ K)) | Diffusivity (mm²/s) | Effusivity (W √s/(m² K)) |
| --- | --- | --- | --- | --- |
| 100 | 0.453 | 0.940 | 0.481 | 650 |
| 300 | 0.266 | 1.05 | 0.254 | 530 |
| 600 | 0.204 | 1.06 | 0.193 | 470 |

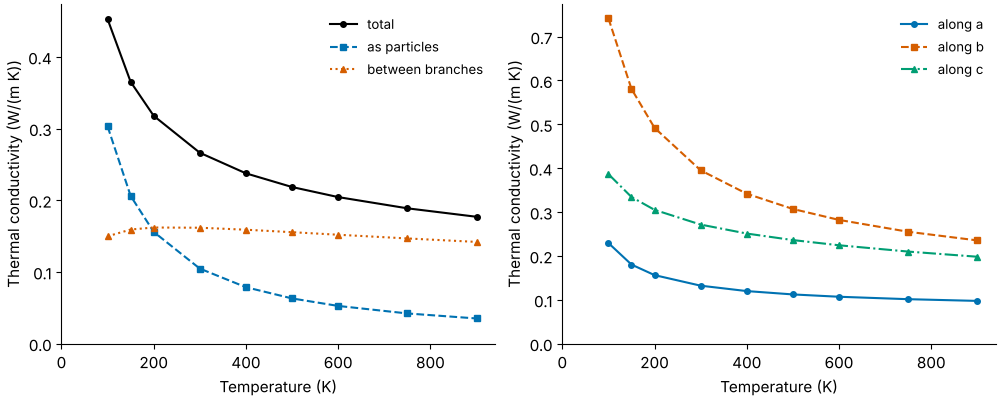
The lattice's thermal conductivity of S41, from the first run (on a mesh, with Lorentzian lines), as the mean over directions with its two parts (left), and in total along the conventional cell's axes (right).

#### Which phonons carry it

| Frequency (THz) | Particle conductivity at 300 K (mW/(m K)) |
| --- | --- |
| 0.00 to 0.32 | 10.7 |
| 0.32 to 0.64 | 28.3 |
| 0.64 to 0.96 | 17.3 |
| 0.96 to 1.28 | 8.7 |
| 1.28 to 1.60 | 4.3 |
| 1.60 to 1.93 | 6.9 |
| 1.93 to 2.25 | 12.3 |
| 2.25 to 2.57 | 6.9 |
| 2.57 to 2.89 | 2.2 |
| 2.89 to 3.21 | 1.1 |
| 3.21 to 3.53 | 0.1 |
| 3.53 to 3.85 | 1.4 |
| 3.85 to 4.17 | 0.3 |
| 4.17 to 4.49 | 0.0 |
| 4.49 to 4.81 | 0.0 |
| 4.81 to 5.13 | 0.4 |
| 5.13 to 5.45 | 0.1 |
| 5.45 to 5.78 | 0.0 |
| 5.78 to 6.10 | 0.0 |
| 6.10 to 6.42 | 3.5 |

| Mean free path up to (nm) | Share of the particle conductivity |
| --- | --- |
| 0.12 | 0.8% |
| 0.24 | 6.3% |
| 0.48 | 23.1% |
| 0.96 | 41.5% |
| 1.9 | 61.5% |
| 3.9 | 75.6% |
| 7.7 | 90.5% |
| 15 | 93.1% |
| 31 | 99.1% |

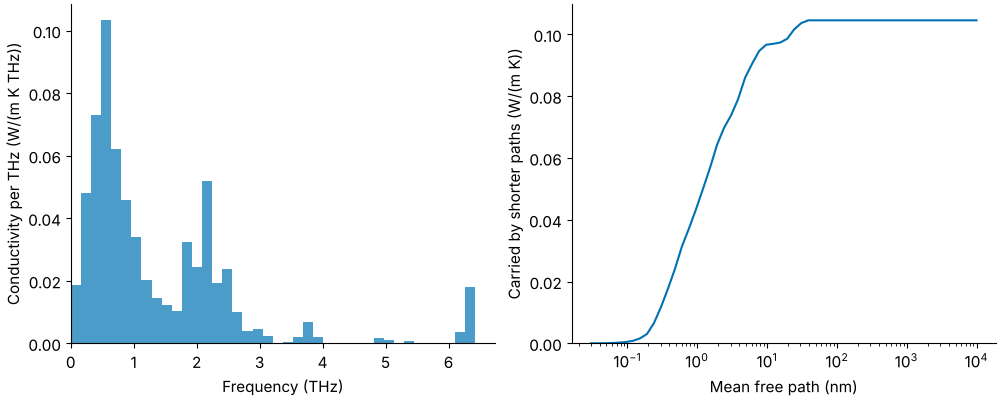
Which phonons of S41 carry the particle part of the conductivity at 300 K, by frequency (left) and accumulated over mean free path (right). Half of it comes from under 0.9 THz, and half from paths shorter than 1.3 nm.

Walls a distance L apart add a rate of about v/L to each mode. This is the mean conductivity with them, taking the terms between branches as unchanged, beside that of an isotopically pure crystal.

| T (K) | Large crystal | L = 10 nm | L = 30 nm | L = 100 nm | L = 1,000 nm | No isotopes |
| --- | --- | --- | --- | --- | --- | --- |
| 100 | 0.453 | 0.345 | 0.394 | 0.427 | 0.449 | 0.453 |
| 300 | 0.266 | 0.247 | 0.257 | 0.263 | 0.266 | 0.266 |
| 600 | 0.204 | 0.198 | 0.202 | 0.203 | 0.204 | 0.204 |

#### Convergence

At 300 K, as means over directions in W/(m K):

| Run | Wave vectors | Range of the constants (Å) | As particles | Between branches | Total |
| --- | --- | --- | --- | --- | --- |
| Main | 350 | 6.97 | 0.105 | 0.162 | 0.266 |
| Coarser mesh | 140 | 6.97 | 0.096 | 0.161 | 0.258 |
| Coarser mesh and shorter range | 140 | 5.69 | 0.129 | 0.162 | 0.291 |

The bar below also uses the test against r²SCAN+rVV10 that was made for the thermal expansion, in which the potential's harmonic forces were 0.94 times DFT's, and its anharmonic ones 0.83 times.

The runs' differences give an error bar on the mean at 300 K. Where the finer mesh gives more, what a mesh misses is taken to go as its spacing. The particle part goes as the harmonic constants to the power 3.5, over the square of the cubic ones, and the coherence roughly as the root of the harmonic ones. Scaling each set to match DFT's forces gives the last two rows.

| Source | Arithmetic | Change (W/(m K)) |
| --- | --- | --- |
| Mesh, carried on to an endless one | (0.266 − 0.258)/(∛(350/140) − 1) | 0.022 |
| Range of the constants | 0.291 − 0.258 | 0.033 |
| The potential against DFT, in the particle part | 0.105 × (0.83²/0.94^3.5 − 1) | −0.015 |
| The potential against DFT, in the coherence | 0.162 × (1/√0.94 − 1) | 0.005 |

The root of the sum of their squares is 0.043 W/(m K).

A finite mesh misses the longest sound waves, and relaxation times treat collisions that keep the crystal momentum as if they resisted the flow. Both tend to make the value too low, and leaving out four-phonon scattering and defects makes it too high.

### The polymorph's values

At 300 K the mean is 0.27 ± 0.04 W/(m K). That bar is the mean's alone, and covers the mesh and the range of the third-order constants, and the potential's difference from DFT. It doesn't cover the harmonic supercell's size, four-phonon scattering, the shift of frequencies with temperature or defects, which may matter more.

At 300 K S41 conducts 0.132, 0.395 and 0.271 W/(m K) along its conventional axes a, b and c. Half of its particle part comes from mean free paths under 1.3 nm, and grains of 30 nm would bring the mean down to 0.257 W/(m K).

In S41 the modes' widths at 300 K average 15% of their frequencies, counting none as over 100%, and modes wider than their frequency hold 0.2% of the heat capacity. The theory takes the widths to be small, so the value is far rougher than its bar. This is the lattice's part alone. If it is a metal, as in the DFT that relaxed it, the electrons carry heat too and scatter the phonons, and both are left out. As relaxed in the potential, S41 has only the symmetry P1 within the tolerance used, so tensors' entries that DFT's Cm forbids, and small differences between its equal sites, shouldn't be trusted. This potential isn't exactly invariant under rotation, so that need not be a real distortion. With the force constants interpolated between the supercell's own wave vectors, S41 has imaginary modes down to 0.28i THz, which are left out of any sum that meets them. At q = (0, 0, −1/2) in the conventional cell's reciprocal axes, interpolation gives 0.28i THz, and a supercell that holds that wave vector gives 0.27i THz. So the potential has a weak instability there, and values that hang on the lowest modes are unsure. In S41 61% of the rms force at 300 K isn't harmonic, so its values at that temperature and above are rough. For Po in S41 41% of the rms force isn't harmonic at 100 K, so that element's motion is rough from there. No separate long-range electric term is added to the phonons, so the splitting of longitudinal from transverse optical modes is missing at Γ and rough near it. The values are for a perfect crystal, and assume that the phase survives at each temperature.

Further known sources of error: the Lorentzian lines, which overstate the terms between branches.

## Powder patterns and thermal motion of polymorph S41

DFT here is VASP in r²SCAN+rVV10.

The potential here is PET-MAD (pet-mad-s v1.6.0), an open one that learned r²SCAN and covers these elements. It has no spin–orbit coupling, and no bar covers that. Po is given a mass of 208.98, and the heat and damage of radioactive decay are left out.

A powder pattern is how a laboratory would recognise the phase. The lines' places follow from the cell by Bragg's law, λ = 2d sin θ, and their strengths from the structure factor F = Σ f·exp(−2π² g·U·g)·exp(2πi g·r), summed over the atoms. Here g is the reciprocal vector of length 1/d, r an atom's place, U its tensor of mean square displacements, and f its scattering strength. For X-rays f starts at the atomic number and falls with sin θ/λ, and for neutrons it's a fixed length, which doesn't grow with the atomic number. Both come from standard tables for neutral, natural atoms. The wavelength is set to λ = 1.5406 Å (copper Kα₁) throughout.

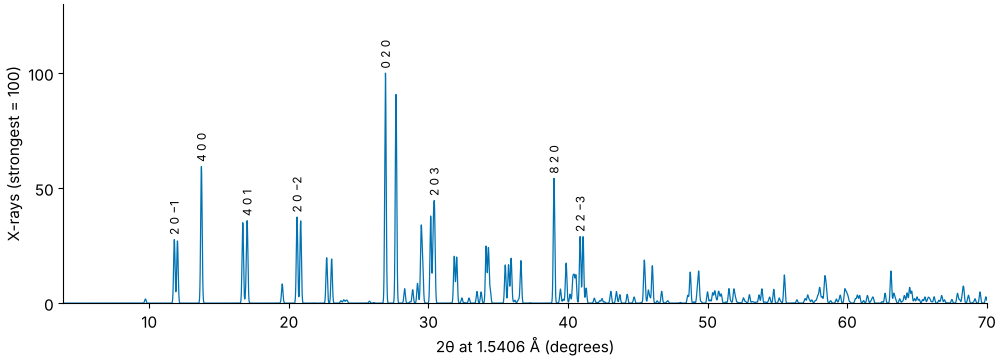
The calculated powder pattern of S41, for X-rays. Lines are given a full width of 0.12°, and some strong peaks are labelled, in the conventional cell of S41, by the reflection that adds the most at their top.

### Polymorph S41

DFT's static cell, in Cm, has a = 25.570, b = 6.606 and c = 8.999 Å, with α = 90.0°, β = 90.1° and γ = 90.0°. The thermal strain comes from PET-MAD's phonons in twelve strained cells. To first order it is the elastic compliance times Σ E·γ/V, where E is a mode's energy with its zero-point part, γ its Grüneisen tensor and V the volume. At 300 K that gives 0.76%, 0.17% and 0.96% along a, b and c. The cell then has a = 25.766, b = 6.618 and c = 9.085 Å, with α = 90.0°, β = 91.1° and γ = 90.0°, which is 1.9% larger in volume. The fractional coordinates are left as DFT's.

#### Thermal motion

An atom of mass m has U = Σ E·e·e*/(m·ω²), averaged over the mesh's wave vectors and summed over the branches, where E is a mode's energy with its zero-point part and e the atom's part of its eigenvector. These come from PET-MAD's harmonic phonons, on a mesh of 14×10×6. A finite mesh misses a little of the longest waves' motion. At 300 K the distinct sites have the following, in Å², with B = 8π²U for the mean.

| Element and Wyckoff letter | x | y | z | Least U | Middle | Greatest | Mean U | B |
| --- | --- | --- | --- | --- | --- | --- | --- | --- |
| K a | 0.0756 | 0.5000 | 0.3247 | 0.0284 | 0.0436 | 0.0436 | 0.0385 | 3.04 |
| K a | 0.1015 | 0.0000 | 0.0269 | 0.0283 | 0.0446 | 0.0495 | 0.0408 | 3.22 |
| K a | 0.3516 | 0.0000 | 0.6226 | 0.0293 | 0.0434 | 0.0461 | 0.0396 | 3.13 |
| K a | 0.3256 | 0.5000 | 0.3250 | 0.0267 | 0.0407 | 0.0423 | 0.0366 | 2.89 |
| As b | 0.2356 | 0.1925 | 0.9274 | 0.0211 | 0.0246 | 0.0262 | 0.0240 | 1.89 |
| As b | 0.4853 | 0.8074 | 0.7244 | 0.0218 | 0.0260 | 0.0288 | 0.0255 | 2.02 |
| Po b | 0.0910 | 0.2538 | 0.6807 | 0.0162 | 0.0264 | 0.0315 | 0.0247 | 1.95 |
| Po b | 0.2025 | 0.7527 | 0.2412 | 0.0200 | 0.0250 | 0.0363 | 0.0271 | 2.14 |
| Po b | 0.4732 | 0.2497 | 0.0536 | 0.0206 | 0.0277 | 0.0324 | 0.0269 | 2.12 |
| Po b | 0.4525 | 0.7495 | 0.4110 | 0.0201 | 0.0263 | 0.0425 | 0.0296 | 2.34 |
| Po b | 0.2228 | 0.2470 | 0.5980 | 0.0202 | 0.0274 | 0.0289 | 0.0255 | 2.02 |
| Po b | 0.3415 | 0.7528 | 0.9707 | 0.0161 | 0.0256 | 0.0305 | 0.0240 | 1.90 |

| T (K) | Mean U of K | Mean U of As | Mean U of Po |
| --- | --- | --- | --- |
| 0 | 0.0054 | 0.0026 | 0.0019 |
| 100 | 0.0138 | 0.0087 | 0.0089 |
| 200 | 0.0262 | 0.0167 | 0.0176 |
| 300 | 0.0389 | 0.0248 | 0.0263 |
| 400 | 0.0516 | 0.0329 | 0.0350 |
| 600 | 0.0773 | 0.0493 | 0.0525 |
| 900 | 0.1157 | 0.0738 | 0.0788 |

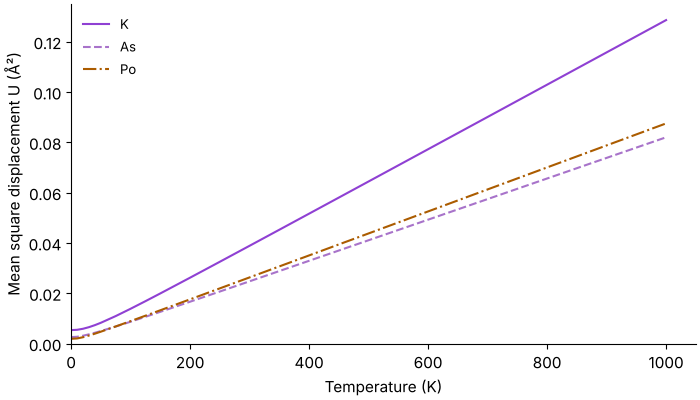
The harmonic mean square displacement along one direction in S41, averaged over directions and over each element's atoms. What remains at 0 K is zero-point motion.

#### The strongest X-ray line, worked through

For 0 2 0, d = 3.3089 Å, so 2θ = 26.92° and sin θ/λ = 0.1511 per Å. Each element's sum is over its atoms in the calculated cell of 20, and holds their phases and thermal factors.

| Element | f (electrons) | Sum, real part | Imaginary part |
| --- | --- | --- | --- |
| K | 15.21 | 3.699 | 0.000 |
| As | 28.25 | −2.880 | 0.000 |
| Po | 75.01 | −11.577 | 0.000 |

Adding f times each sum gives |F| = 893.5 electrons. The line's strength is |F|² times the number of equivalent reflections, 2, times the Lorentz and polarisation factor (1 + cos²2θ)/(sin²θ·cos θ) = 34.1.

#### Lines

From 2θ = 3.1° to 70°, 158 distinct reflections reach 1% of the strongest for X-rays. These are the 150 strongest. Reflections that overlap are listed apart.

| h k l | d (Å) | 2θ (°) | Equivalents | X-ray F (electrons) | X-ray strength (strongest = 100) |
| --- | --- | --- | --- | --- | --- |
| 0 0 1 | 9.0832 | 9.73 | 2 | 42.3 | 1.8 |
| 2 0 −1 | 7.4935 | 11.80 | 2 | 200.9 | 27.6 |
| 2 0 1 | 7.3547 | 12.02 | 2 | 202.4 | 27.0 |
| 4 0 0 | 6.4403 | 13.74 | 2 | 341.4 | 58.7 |
| 1 1 0 | 6.4096 | 13.80 | 4 | 40.7 | 1.7 |
| 4 0 −1 | 5.3036 | 16.70 | 2 | 322.0 | 35.0 |
| 1 1 1 | 5.2249 | 16.96 | 4 | 84.2 | 4.6 |
| 4 0 1 | 5.2052 | 17.02 | 2 | 321.4 | 33.6 |
| 0 0 2 | 4.5416 | 19.53 | 2 | 184.2 | 8.3 |
| 2 0 −2 | 4.3101 | 20.59 | 2 | 412.8 | 37.4 |
| 2 0 2 | 4.2568 | 20.85 | 2 | 408.9 | 35.8 |
| 6 0 −1 | 3.9118 | 22.71 | 2 | 331.9 | 19.7 |
| 6 0 1 | 3.8523 | 23.07 | 2 | 332.7 | 19.2 |
| 1 1 −2 | 3.7143 | 23.94 | 4 | 66.5 | 1.4 |
| 0 2 0 | 3.3089 | 26.92 | 2 | 893.5 | 100.0 |
| 8 0 0 | 3.2201 | 27.68 | 2 | 874.9 | 90.4 |
| 6 0 −2 | 3.1514 | 28.30 | 2 | 236.2 | 6.3 |
| 6 0 2 | 3.0896 | 28.87 | 2 | 233.0 | 5.9 |
| 8 0 −1 | 3.0542 | 29.22 | 2 | 269.2 | 7.6 |
| 0 0 3 | 3.0277 | 29.48 | 2 | 442.5 | 20.2 |
| 2 2 −1 | 3.0269 | 29.49 | 4 | 231.6 | 11.1 |
| 2 2 1 | 3.0175 | 29.58 | 4 | 232.7 | 11.1 |
| 8 0 1 | 3.0163 | 29.59 | 2 | 262.1 | 7.0 |
| 2 0 −3 | 2.9605 | 30.16 | 2 | 620.6 | 37.9 |
| 4 2 0 | 2.9431 | 30.35 | 4 | 376.3 | 27.5 |
| 2 0 3 | 2.9345 | 30.44 | 2 | 620.6 | 37.1 |
| 4 2 −1 | 2.8073 | 31.85 | 4 | 341.0 | 20.3 |
| 4 2 1 | 2.7924 | 32.03 | 4 | 340.0 | 20.0 |
| 4 0 −3 | 2.7612 | 32.40 | 2 | 163.4 | 2.3 |
| 4 0 3 | 2.7194 | 32.91 | 2 | 165.3 | 2.2 |
| 0 2 2 | 2.6744 | 33.48 | 4 | 180.4 | 5.1 |
| 8 0 −2 | 2.6518 | 33.77 | 2 | 251.6 | 4.9 |
| 2 2 −2 | 2.6246 | 34.13 | 4 | 402.4 | 24.4 |
| 2 2 2 | 2.6124 | 34.30 | 4 | 398.9 | 23.7 |
| 8 0 2 | 2.6026 | 34.43 | 2 | 259.4 | 5.0 |
| 6 2 −1 | 2.5263 | 35.51 | 4 | 346.7 | 16.6 |
| 6 2 1 | 2.5101 | 35.74 | 4 | 347.9 | 16.5 |
| 6 0 −3 | 2.4978 | 35.92 | 2 | 536.0 | 19.3 |
| 4 2 −2 | 2.4802 | 36.19 | 4 | 98.0 | 1.3 |
| 4 2 2 | 2.4597 | 36.50 | 4 | 99.3 | 1.3 |
| 6 0 3 | 2.4516 | 36.63 | 2 | 533.8 | 18.4 |
| 8 2 0 | 2.3077 | 39.00 | 4 | 695.1 | 54.3 |
| 6 2 −2 | 2.2820 | 39.46 | 4 | 236.7 | 6.1 |
| 0 0 4 | 2.2708 | 39.66 | 2 | 177.6 | 1.7 |
| 10 0 −2 | 2.2601 | 39.86 | 2 | 478.9 | 12.3 |
| 6 2 2 | 2.2582 | 39.89 | 4 | 234.9 | 5.9 |
| 8 2 −1 | 2.2443 | 40.15 | 4 | 190.3 | 3.8 |
| 0 2 3 | 2.2337 | 40.35 | 4 | 307.3 | 9.8 |
| 8 2 1 | 2.2291 | 40.43 | 4 | 183.1 | 3.5 |
| 8 0 −3 | 2.2280 | 40.45 | 2 | 369.0 | 7.1 |
| 10 0 2 | 2.2219 | 40.57 | 2 | 474.8 | 11.6 |
| 2 2 −3 | 2.2063 | 40.87 | 4 | 534.3 | 28.9 |
| 2 2 3 | 2.1955 | 41.08 | 4 | 534.1 | 28.5 |
| 8 0 3 | 2.1843 | 41.30 | 2 | 362.6 | 6.5 |
| 4 0 −4 | 2.1550 | 41.89 | 2 | 210.3 | 2.1 |
| 4 0 4 | 2.1284 | 42.44 | 2 | 206.3 | 2.0 |
| 12 0 −1 | 2.0985 | 43.07 | 2 | 324.7 | 4.7 |
| 12 0 1 | 2.0800 | 43.47 | 2 | 317.1 | 4.4 |
| 8 2 −2 | 2.0693 | 43.71 | 4 | 205.6 | 3.7 |
| 8 2 2 | 2.0456 | 44.24 | 4 | 212.6 | 3.8 |
| 6 0 −4 | 2.0240 | 44.74 | 2 | 251.7 | 2.6 |
| 6 2 −3 | 1.9936 | 45.46 | 4 | 458.5 | 16.8 |
| 6 0 4 | 1.9911 | 45.52 | 2 | 251.7 | 2.5 |
| 10 2 −1 | 1.9903 | 45.54 | 4 | 140.4 | 1.6 |
| 10 0 −3 | 1.9815 | 45.75 | 2 | 371.0 | 5.4 |
| 10 2 1 | 1.9771 | 45.86 | 4 | 140.4 | 1.5 |
| 6 2 3 | 1.9698 | 46.04 | 4 | 457.6 | 16.2 |
| 10 0 3 | 1.9431 | 46.71 | 2 | 370.7 | 5.2 |
| 0 2 4 | 1.8723 | 48.59 | 4 | 199.1 | 2.7 |
| 10 2 −2 | 1.8663 | 48.76 | 4 | 444.3 | 13.4 |
| 8 2 −3 | 1.8481 | 49.27 | 4 | 282.0 | 5.3 |
| 10 2 2 | 1.8446 | 49.37 | 4 | 441.5 | 12.9 |
| 8 2 3 | 1.8229 | 49.99 | 4 | 276.9 | 4.9 |
| 0 0 5 | 1.8166 | 50.18 | 2 | 210.2 | 1.4 |
| 14 0 −1 | 1.8105 | 50.36 | 2 | 375.0 | 4.4 |
| 4 2 −4 | 1.8058 | 50.50 | 4 | 256.2 | 4.1 |
| 2 0 −5 | 1.8038 | 50.56 | 2 | 254.9 | 2.0 |
| 14 0 1 | 1.7965 | 50.78 | 2 | 378.1 | 4.4 |
| 2 0 5 | 1.7939 | 50.86 | 2 | 259.9 | 2.1 |
| 4 2 4 | 1.7900 | 50.98 | 4 | 251.4 | 3.9 |
| 12 2 −1 | 1.7722 | 51.53 | 4 | 324.6 | 6.3 |
| 12 2 1 | 1.7610 | 51.88 | 4 | 317.2 | 5.9 |
| 4 0 −5 | 1.7576 | 51.99 | 2 | 281.9 | 2.3 |
| 4 0 5 | 1.7394 | 52.57 | 2 | 277.0 | 2.2 |
| 6 2 −4 | 1.7266 | 52.99 | 4 | 255.6 | 3.7 |
| 6 2 4 | 1.7060 | 53.68 | 4 | 255.9 | 3.6 |
| 10 2 −3 | 1.7000 | 53.89 | 4 | 339.1 | 6.2 |
| 12 2 −2 | 1.6837 | 54.45 | 4 | 205.6 | 2.2 |
| 10 2 3 | 1.6756 | 54.74 | 4 | 339.1 | 6.0 |
| 12 2 2 | 1.6647 | 55.13 | 4 | 207.5 | 2.2 |
| 0 4 0 | 1.6544 | 55.50 | 2 | 696.1 | 12.3 |
| 8 2 −4 | 1.6302 | 56.39 | 4 | 172.4 | 1.5 |
| 16 0 0 | 1.6101 | 57.17 | 2 | 380.0 | 3.4 |
| 8 2 4 | 1.6072 | 57.28 | 4 | 168.6 | 1.3 |
| 4 4 0 | 1.6024 | 57.46 | 4 | 172.2 | 1.4 |
| 0 2 5 | 1.5924 | 57.86 | 4 | 211.9 | 2.1 |
| 16 0 −1 | 1.5908 | 57.92 | 2 | 287.5 | 1.9 |
| 14 2 −1 | 1.5883 | 58.02 | 4 | 364.7 | 6.1 |
| 14 0 −3 | 1.5865 | 58.10 | 2 | 240.3 | 1.3 |
| 2 2 −5 | 1.5838 | 58.21 | 4 | 232.8 | 2.5 |
| 16 0 1 | 1.5800 | 58.36 | 2 | 274.7 | 1.7 |
| 4 4 −1 | 1.5794 | 58.38 | 4 | 263.1 | 3.1 |
| 14 2 1 | 1.5788 | 58.40 | 4 | 368.1 | 6.1 |
| 2 2 5 | 1.5771 | 58.48 | 4 | 238.2 | 2.6 |
| 4 4 1 | 1.5767 | 58.49 | 4 | 262.2 | 3.1 |
| 12 0 −4 | 1.5757 | 58.53 | 2 | 278.9 | 1.7 |
| 4 2 −5 | 1.5522 | 59.51 | 4 | 269.9 | 3.2 |
| 12 0 4 | 1.5448 | 59.82 | 2 | 271.0 | 1.6 |
| 2 4 −2 | 1.5446 | 59.83 | 4 | 315.1 | 4.2 |
| 2 4 2 | 1.5421 | 59.94 | 4 | 312.6 | 4.2 |
| 4 2 5 | 1.5397 | 60.04 | 4 | 267.5 | 3.0 |
| 16 0 −2 | 1.5271 | 60.59 | 2 | 279.4 | 1.6 |
| 6 4 −1 | 1.5238 | 60.73 | 4 | 270.1 | 3.0 |
| 6 4 1 | 1.5202 | 60.89 | 4 | 271.0 | 3.0 |
| 16 0 2 | 1.5081 | 61.43 | 2 | 288.0 | 1.7 |
| 2 0 −6 | 1.5070 | 61.48 | 2 | 249.7 | 1.3 |
| 10 0 −5 | 1.4987 | 61.86 | 2 | 316.6 | 2.0 |
| 4 0 −6 | 1.4803 | 62.72 | 2 | 472.0 | 4.3 |
| 8 4 0 | 1.4716 | 63.13 | 4 | 567.8 | 12.2 |
| 10 0 5 | 1.4709 | 63.16 | 2 | 321.8 | 2.0 |
| 4 0 6 | 1.4672 | 63.34 | 2 | 472.0 | 4.2 |
| 6 4 −2 | 1.4648 | 63.45 | 4 | 226.2 | 1.9 |
| 6 4 2 | 1.4585 | 63.76 | 4 | 225.0 | 1.9 |
| 0 4 3 | 1.4518 | 64.09 | 4 | 282.2 | 2.9 |
| 16 2 0 | 1.4478 | 64.29 | 4 | 344.7 | 4.3 |
| 2 4 −3 | 1.4442 | 64.47 | 4 | 374.5 | 5.1 |
| 14 0 −4 | 1.4437 | 64.49 | 2 | 316.1 | 1.8 |
| 2 4 3 | 1.4412 | 64.62 | 4 | 375.1 | 5.1 |
| 8 2 −5 | 1.4374 | 64.81 | 4 | 204.5 | 1.5 |
| 16 2 −1 | 1.4337 | 65.00 | 4 | 220.0 | 1.7 |
| 14 2 −3 | 1.4306 | 65.16 | 4 | 214.2 | 1.6 |
| 16 2 1 | 1.4258 | 65.40 | 4 | 208.0 | 1.5 |
| 12 2 −4 | 1.4226 | 65.57 | 4 | 276.8 | 2.7 |
| 8 2 5 | 1.4177 | 65.82 | 4 | 207.2 | 1.5 |
| 14 0 4 | 1.4160 | 65.91 | 2 | 311.7 | 1.7 |
| 14 2 3 | 1.4102 | 66.22 | 4 | 211.5 | 1.5 |
| 8 4 −2 | 1.4037 | 66.57 | 4 | 193.3 | 1.3 |
| 12 2 4 | 1.3997 | 66.78 | 4 | 267.8 | 2.4 |
| 8 4 2 | 1.3962 | 66.97 | 4 | 198.7 | 1.3 |
| 16 2 −2 | 1.3866 | 67.50 | 4 | 219.8 | 1.6 |
| 6 4 −3 | 1.3793 | 67.90 | 4 | 350.6 | 4.0 |
| 0 2 6 | 1.3766 | 68.05 | 4 | 212.5 | 1.5 |
| 18 0 −2 | 1.3728 | 68.26 | 2 | 346.9 | 1.9 |
| 16 2 2 | 1.3723 | 68.29 | 4 | 228.0 | 1.7 |
| 2 2 −6 | 1.3715 | 68.34 | 4 | 208.1 | 1.4 |
| 6 4 3 | 1.3714 | 68.35 | 4 | 349.4 | 3.9 |
| 10 2 −5 | 1.3652 | 68.70 | 4 | 292.0 | 2.7 |
| 18 0 2 | 1.3573 | 69.15 | 2 | 348.2 | 1.9 |
| 4 2 −6 | 1.3512 | 69.51 | 4 | 397.4 | 4.9 |
| 10 2 5 | 1.3441 | 69.93 | 4 | 297.8 | 2.7 |

### Limits

As a test, six supercells were drawn from the harmonic phonons' own distribution of displacements, with zero-point motion. This is the rms force that the harmonic constants miss in them, as a share of the whole, at the first of 100, 300 and 600 K where it passes 40%. A large share need not shift an element's mean frequency much.

| T (K) | All atoms of S41 | K | As | Po |
| --- | --- | --- | --- | --- |
| 100 | 35% | 20% | 26% | 41% |
| 300 | 61% | 33% | 49% | 66% |

Texture, absorption, anomalous scattering and diffuse scattering are left out. The thermal strain of S41 has less symmetry than DFT's Cm, and is averaged over that group. The part left out reaches 0.66% in one direction, against 2.02% for the whole strain, and would split some lines if it were real. As relaxed in the potential, S41 has only the symmetry P1 within the tolerance used, so tensors' entries that DFT's Cm forbids, and small differences between its equal sites, shouldn't be trusted. This potential isn't exactly invariant under rotation, so that need not be a real distortion. With the force constants interpolated between the supercell's own wave vectors, S41 has imaginary modes down to 0.28i THz, which are left out of any sum that meets them. At q = (0, 0, −1/2) in the conventional cell's reciprocal axes, interpolation gives 0.28i THz, and a supercell that holds that wave vector gives 0.27i THz. So the potential has a weak instability there, and values that hang on the lowest modes are unsure. In S41 61% of the rms force at 300 K isn't harmonic, so its values at that temperature and above are rough. For Po in S41 41% of the rms force isn't harmonic at 100 K, so that element's motion is rough from there. No separate long-range electric term is added to the phonons, so the splitting of longitudinal from transverse optical modes is missing at Γ and rough near it. No neutron scattering length is tabulated for Po in pymatgen, so there is no neutron pattern.

## Local structure and the atoms' vibrations of polymorph S41

The potential here is PET-MAD (pet-mad-s v1.6.0), an open one that learned r²SCAN and covers these elements. It has no spin–orbit coupling, and no bar covers that. Po is given a mass of 208.98, and the heat and damage of radioactive decay are left out.

Total scattering and X-ray absorption fine structure see distances between atoms, blurred by vibration. Neighbours tend to move together, so the blur is less than their separate motions would give. For two atoms joined by the unit vector d, the mean square relative displacement is σ² = d·U₁·d + d·U₂·d − 2⟨(d·u₁)(d·u₂)⟩, where U is an atom's own mean square displacement and the last term is summed over all the phonons with their phases.

### Polymorph S41

The phonons are PET-MAD's, from a supercell of 120 atoms and a mesh of 14×10×6 wave vectors. Distances are those of its static structure, with no thermal expansion.

#### Near contacts

Each row is a set of contacts that symmetry makes equal, in the first shell of its two elements. Two elements are listed if their shortest distance is within 1.25 times the larger of their nearest-neighbour distances. A shell ends at the widest gap in their distances that begins within 1.35 times the shortest. σ² is in Å². The last column is the share of the two atoms' separate motion at 300 K that their moving together removes.

| Pair | Length (Å) | In the primitive cell | σ² at 20 K | σ² at 100 K | σ² at 200 K | σ² at 300 K | σ² at 450 K | σ² at 600 K | Correlation |
| --- | --- | --- | --- | --- | --- | --- | --- | --- | --- |
| K–K | 4.325 | 1 | 0.0099 | 0.0194 | 0.0357 | 0.0527 | 0.0785 | 0.1045 | 33% |
| K–K | 4.341 | 1 | 0.0100 | 0.0198 | 0.0365 | 0.0540 | 0.0804 | 0.1069 | 32% |
| K–K | 4.344 | 1 | 0.0101 | 0.0202 | 0.0374 | 0.0552 | 0.0823 | 0.1095 | 34% |
| K–K | 4.351 | 1 | 0.0101 | 0.0202 | 0.0373 | 0.0552 | 0.0822 | 0.1093 | 33% |
| K–As | 3.764 | 1 | 0.0082 | 0.0187 | 0.0353 | 0.0522 | 0.0779 | 0.1037 | 28% |
| K–As | 3.764 | 1 | 0.0082 | 0.0188 | 0.0354 | 0.0525 | 0.0784 | 0.1043 | 27% |
| K–As | 3.772 | 1 | 0.0080 | 0.0181 | 0.0339 | 0.0502 | 0.0748 | 0.0996 | 29% |
| K–As | 3.773 | 1 | 0.0080 | 0.0181 | 0.0341 | 0.0504 | 0.0752 | 0.1001 | 29% |
| K–As | 4.218 | 1 | 0.0071 | 0.0143 | 0.0264 | 0.0389 | 0.0580 | 0.0771 | 32% |
| K–As | 4.219 | 1 | 0.0071 | 0.0143 | 0.0265 | 0.0391 | 0.0582 | 0.0773 | 31% |
| K–As | 4.511 | 1 | 0.0072 | 0.0143 | 0.0264 | 0.0390 | 0.0580 | 0.0771 | 33% |
| K–As | 4.519 | 1 | 0.0071 | 0.0141 | 0.0260 | 0.0384 | 0.0572 | 0.0761 | 33% |
| K–As | 4.610 | 1 | 0.0075 | 0.0161 | 0.0300 | 0.0444 | 0.0661 | 0.0879 | 26% |
| K–As | 4.614 | 1 | 0.0075 | 0.0161 | 0.0300 | 0.0444 | 0.0662 | 0.0880 | 26% |
| K–As | 4.830 | 1 | 0.0073 | 0.0146 | 0.0270 | 0.0399 | 0.0594 | 0.0789 | 29% |
| K–As | 4.830 | 1 | 0.0073 | 0.0147 | 0.0271 | 0.0400 | 0.0596 | 0.0792 | 29% |
| K–Po | 3.554 | 1 | 0.0050 | 0.0084 | 0.0151 | 0.0221 | 0.0329 | 0.0437 | 62% |
| K–Po | 3.556 | 1 | 0.0050 | 0.0085 | 0.0153 | 0.0224 | 0.0333 | 0.0442 | 62% |
| K–Po | 3.578 | 1 | 0.0051 | 0.0089 | 0.0161 | 0.0237 | 0.0352 | 0.0467 | 61% |
| K–Po | 3.580 | 1 | 0.0052 | 0.0090 | 0.0163 | 0.0239 | 0.0355 | 0.0472 | 61% |
| K–Po | 3.630 | 1 | 0.0056 | 0.0105 | 0.0192 | 0.0283 | 0.0421 | 0.0560 | 50% |
| K–Po | 3.634 | 1 | 0.0058 | 0.0109 | 0.0200 | 0.0294 | 0.0438 | 0.0583 | 56% |
| K–Po | 3.638 | 1 | 0.0055 | 0.0102 | 0.0186 | 0.0274 | 0.0408 | 0.0543 | 50% |
| K–Po | 3.643 | 1 | 0.0056 | 0.0105 | 0.0193 | 0.0284 | 0.0423 | 0.0563 | 48% |
| K–Po | 3.647 | 1 | 0.0059 | 0.0111 | 0.0205 | 0.0303 | 0.0451 | 0.0599 | 55% |
| K–Po | 3.647 | 1 | 0.0055 | 0.0104 | 0.0190 | 0.0280 | 0.0417 | 0.0554 | 48% |
| K–Po | 3.669 | 1 | 0.0060 | 0.0114 | 0.0210 | 0.0310 | 0.0462 | 0.0614 | 51% |
| K–Po | 3.672 | 1 | 0.0060 | 0.0115 | 0.0211 | 0.0312 | 0.0465 | 0.0618 | 50% |
| K–Po | 3.689 | 1 | 0.0056 | 0.0107 | 0.0197 | 0.0291 | 0.0433 | 0.0576 | 51% |
| K–Po | 3.690 | 1 | 0.0056 | 0.0107 | 0.0196 | 0.0288 | 0.0429 | 0.0571 | 51% |
| K–Po | 3.710 | 1 | 0.0057 | 0.0112 | 0.0206 | 0.0305 | 0.0453 | 0.0603 | 53% |
| K–Po | 3.711 | 1 | 0.0057 | 0.0114 | 0.0210 | 0.0310 | 0.0462 | 0.0614 | 54% |
| K–Po | 3.733 | 1 | 0.0063 | 0.0129 | 0.0240 | 0.0356 | 0.0530 | 0.0705 | 49% |
| K–Po | 3.740 | 1 | 0.0063 | 0.0129 | 0.0240 | 0.0356 | 0.0530 | 0.0705 | 48% |
| K–Po | 3.756 | 1 | 0.0057 | 0.0113 | 0.0208 | 0.0307 | 0.0457 | 0.0608 | 43% |
| K–Po | 3.756 | 1 | 0.0058 | 0.0115 | 0.0212 | 0.0312 | 0.0465 | 0.0619 | 43% |
| K–Po | 3.762 | 1 | 0.0058 | 0.0115 | 0.0212 | 0.0313 | 0.0466 | 0.0619 | 44% |
| K–Po | 3.767 | 1 | 0.0066 | 0.0140 | 0.0262 | 0.0389 | 0.0580 | 0.0771 | 46% |
| K–Po | 3.768 | 1 | 0.0060 | 0.0120 | 0.0223 | 0.0330 | 0.0491 | 0.0653 | 44% |
| K–Po | 3.778 | 1 | 0.0067 | 0.0142 | 0.0267 | 0.0395 | 0.0590 | 0.0785 | 45% |
| K–Po | 4.011 | 1 | 0.0075 | 0.0182 | 0.0347 | 0.0515 | 0.0769 | 0.1024 | 25% |
| K–Po | 4.020 | 1 | 0.0075 | 0.0181 | 0.0344 | 0.0511 | 0.0764 | 0.1017 | 24% |
| K–Po | 4.027 | 1 | 0.0079 | 0.0199 | 0.0381 | 0.0566 | 0.0845 | 0.1126 | 20% |
| K–Po | 4.029 | 1 | 0.0078 | 0.0194 | 0.0371 | 0.0551 | 0.0823 | 0.1096 | 21% |
| As–As | 2.445 | 1 | 0.0022 | 0.0024 | 0.0035 | 0.0048 | 0.0069 | 0.0091 | 89% |
| As–As | 2.448 | 1 | 0.0022 | 0.0025 | 0.0035 | 0.0049 | 0.0070 | 0.0092 | 90% |
| Po–As | 2.723 | 1 | 0.0018 | 0.0023 | 0.0036 | 0.0052 | 0.0076 | 0.0100 | 90% |
| Po–As | 2.723 | 1 | 0.0018 | 0.0023 | 0.0037 | 0.0052 | 0.0076 | 0.0100 | 90% |
| Po–As | 2.724 | 1 | 0.0019 | 0.0023 | 0.0037 | 0.0052 | 0.0076 | 0.0100 | 89% |
| Po–As | 2.724 | 1 | 0.0019 | 0.0023 | 0.0037 | 0.0052 | 0.0076 | 0.0100 | 89% |
| Po–As | 3.036 | 1 | 0.0047 | 0.0127 | 0.0244 | 0.0362 | 0.0541 | 0.0721 | 37% |
| Po–As | 3.037 | 1 | 0.0048 | 0.0130 | 0.0249 | 0.0370 | 0.0553 | 0.0737 | 35% |
| Po–As | 3.039 | 1 | 0.0041 | 0.0099 | 0.0187 | 0.0278 | 0.0415 | 0.0553 | 47% |
| Po–As | 3.040 | 1 | 0.0041 | 0.0098 | 0.0186 | 0.0277 | 0.0413 | 0.0549 | 47% |
| Po–As | 3.109 | 1 | 0.0063 | 0.0198 | 0.0385 | 0.0574 | 0.0859 | 0.1144 | 18% |
| Po–As | 3.111 | 1 | 0.0063 | 0.0201 | 0.0391 | 0.0584 | 0.0873 | 0.1164 | 16% |
| Po–As | 3.114 | 1 | 0.0053 | 0.0150 | 0.0289 | 0.0430 | 0.0643 | 0.0857 | 30% |
| Po–As | 3.116 | 1 | 0.0053 | 0.0151 | 0.0291 | 0.0434 | 0.0649 | 0.0864 | 28% |
| Po–Po | 3.207 | 1 | 0.0021 | 0.0043 | 0.0080 | 0.0119 | 0.0177 | 0.0236 | 65% |
| Po–Po | 3.220 | 1 | 0.0022 | 0.0046 | 0.0086 | 0.0128 | 0.0190 | 0.0253 | 63% |
| Po–Po | 3.223 | 1 | 0.0039 | 0.0121 | 0.0236 | 0.0353 | 0.0528 | 0.0704 | 43% |
| Po–Po | 3.224 | 1 | 0.0049 | 0.0171 | 0.0337 | 0.0503 | 0.0754 | 0.1005 | 30% |
| Po–Po | 3.224 | 1 | 0.0049 | 0.0171 | 0.0337 | 0.0504 | 0.0754 | 0.1005 | 29% |
| Po–Po | 3.231 | 1 | 0.0041 | 0.0129 | 0.0252 | 0.0377 | 0.0564 | 0.0751 | 42% |
| Po–Po | 3.237 | 1 | 0.0028 | 0.0070 | 0.0135 | 0.0200 | 0.0299 | 0.0398 | 51% |
| Po–Po | 3.237 | 1 | 0.0029 | 0.0077 | 0.0148 | 0.0221 | 0.0330 | 0.0439 | 48% |
| Po–Po | 3.255 | 1 | 0.0030 | 0.0081 | 0.0157 | 0.0234 | 0.0350 | 0.0466 | 42% |
| Po–Po | 3.277 | 1 | 0.0032 | 0.0089 | 0.0173 | 0.0257 | 0.0385 | 0.0512 | 40% |
| Po–Po | 3.282 | 1 | 0.0030 | 0.0079 | 0.0151 | 0.0226 | 0.0337 | 0.0449 | 47% |
| Po–Po | 3.304 | 1 | 0.0030 | 0.0079 | 0.0152 | 0.0226 | 0.0338 | 0.0450 | 44% |
| Po–Po | 3.322 | 1 | 0.0031 | 0.0085 | 0.0165 | 0.0246 | 0.0368 | 0.0491 | 39% |
| Po–Po | 3.322 | 1 | 0.0031 | 0.0084 | 0.0162 | 0.0242 | 0.0362 | 0.0482 | 43% |
| Po–Po | 3.340 | 1 | 0.0026 | 0.0066 | 0.0126 | 0.0188 | 0.0280 | 0.0373 | 46% |
| Po–Po | 3.352 | 1 | 0.0026 | 0.0066 | 0.0126 | 0.0188 | 0.0280 | 0.0373 | 45% |
| Po–Po | 3.556 | 1 | 0.0034 | 0.0097 | 0.0189 | 0.0281 | 0.0421 | 0.0560 | 50% |
| Po–Po | 3.557 | 1 | 0.0034 | 0.0097 | 0.0188 | 0.0281 | 0.0420 | 0.0560 | 50% |
| Po–Po | 3.567 | 1 | 0.0034 | 0.0096 | 0.0187 | 0.0279 | 0.0417 | 0.0556 | 49% |
| Po–Po | 3.570 | 1 | 0.0034 | 0.0097 | 0.0188 | 0.0280 | 0.0418 | 0.0557 | 49% |

Where a shell is narrow, a measurement sees its thermal σ² and the static variance of its lengths added together. By kind, and split at any gap of over 0.2 Å, these are:

| Pair | Contacts in the primitive cell | Mean length (Å) | Static variance (Å²) | Thermal σ² at 20 K (Å²) | At 300 K | Range of lengths (Å) | Range of σ² at 300 K |
| --- | --- | --- | --- | --- | --- | --- | --- |
| K–K | 4 | 4.340 | 0.0001 | 0.0101 | 0.0543 | 4.325 to 4.351 | 0.0527 to 0.0552 |
| K–As from 3.76 Å | 4 | 3.768 | 0.0000 | 0.0081 | 0.0513 | 3.764 to 3.773 | 0.0502 to 0.0525 |
| K–As from 4.22 Å | 2 | 4.219 | 0.0000 | 0.0071 | 0.0390 | 4.218 to 4.219 | 0.0389 to 0.0391 |
| K–As from 4.51 Å | 4 | 4.564 | 0.0024 | 0.0073 | 0.0415 | 4.511 to 4.614 | 0.0384 to 0.0444 |
| K–As from 4.83 Å | 2 | 4.830 | 0.0000 | 0.0073 | 0.0399 | 4.830 to 4.830 | 0.0399 to 0.0400 |
| K–Po from 3.55 Å | 24 | 3.679 | 0.0047 | 0.0057 | 0.0301 | 3.554 to 3.778 | 0.0221 to 0.0395 |
| K–Po from 4.01 Å | 4 | 4.022 | 0.0000 | 0.0077 | 0.0536 | 4.011 to 4.029 | 0.0511 to 0.0566 |
| As–As | 2 | 2.446 | 0.0000 | 0.0022 | 0.0049 | 2.445 to 2.448 | 0.0048 to 0.0049 |
| Po–As from 2.72 Å | 4 | 2.724 | 0.0000 | 0.0018 | 0.0052 | 2.723 to 2.724 | 0.0052 to 0.0052 |
| Po–As from 3.04 Å | 8 | 3.075 | 0.0014 | 0.0051 | 0.0414 | 3.036 to 3.116 | 0.0277 to 0.0584 |
| Po–Po from 3.21 Å | 16 | 3.266 | 0.0022 | 0.0032 | 0.0263 | 3.207 to 3.352 | 0.0119 to 0.0504 |
| Po–Po from 3.56 Å | 4 | 3.562 | 0.0000 | 0.0034 | 0.0280 | 3.556 to 3.570 | 0.0279 to 0.0281 |

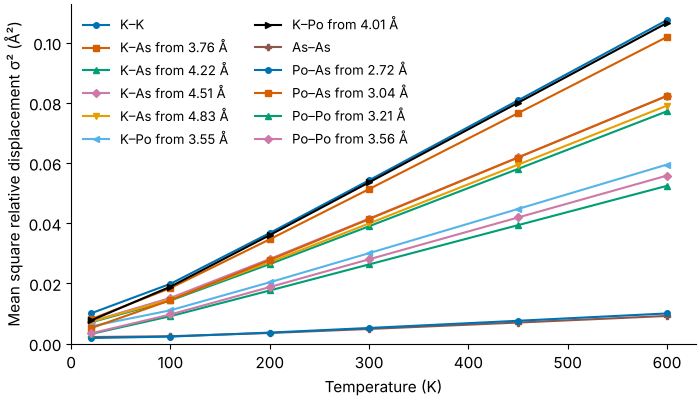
The mean σ² of each kind of near contact in S41. A stiff bond has a small value that rises slowly.

#### Pair distribution

Every pair within 13.5 Å adds a Gaussian of variance σ² at its distance. With ρᵢⱼ(r) the pairs of two elements per Å and per atom, each counted from both of its atoms, ρ the atoms per Å³ and w an element's weight, G(r) = Σ wᵢ·wⱼ·ρᵢⱼ(r)/(⟨w⟩²·r) − 4πr·ρ. Here ρ = 1/38.872. For X-rays w is taken as the atomic number. At 300 K, in 1/Å²:

| r (Å) | X-rays |
| --- | --- |
| 1.20 | −0.39 |
| 1.30 | −0.42 |
| 1.40 | −0.45 |
| 1.50 | −0.48 |
| 1.60 | −0.52 |
| 1.70 | −0.55 |
| 1.80 | −0.58 |
| 1.90 | −0.61 |
| 2.00 | −0.65 |
| 2.10 | −0.68 |
| 2.20 | −0.71 |
| 2.30 | −0.73 |
| 2.40 | −0.66 |
| 2.50 | −0.69 |
| 2.60 | −0.65 |
| 2.70 | −0.19 |
| 2.80 | −0.32 |
| 2.90 | −0.40 |
| 3.00 | 0.02 |
| 3.10 | 0.77 |
| 3.20 | 1.50 |
| 3.30 | 1.58 |
| 3.40 | 1.11 |
| 3.50 | 0.60 |
| 3.60 | 0.24 |
| 3.70 | −0.05 |
| 3.80 | −0.26 |
| 3.90 | −0.39 |
| 4.00 | −0.51 |
| 4.10 | −0.51 |
| 4.20 | −0.32 |
| 4.30 | −0.07 |
| 4.40 | 0.17 |
| 4.50 | 0.39 |
| 4.60 | 0.53 |
| 4.70 | 0.51 |
| 4.80 | 0.31 |
| 4.90 | −0.04 |
| 5.00 | −0.43 |
| 5.10 | −0.70 |
| 5.20 | −0.77 |
| 5.30 | −0.67 |
| 5.40 | −0.51 |
| 5.50 | −0.39 |
| 5.60 | −0.35 |
| 5.70 | −0.33 |
| 5.80 | −0.27 |
| 5.90 | −0.18 |
| 6.00 | −0.13 |
| 6.10 | −0.16 |
| 6.20 | −0.24 |
| 6.30 | −0.27 |
| 6.40 | −0.14 |
| 6.50 | 0.12 |
| 6.60 | 0.34 |
| 6.70 | 0.43 |
| 6.80 | 0.46 |
| 6.90 | 0.49 |
| 7.00 | 0.53 |
| 7.10 | 0.62 |
| 7.20 | 0.75 |
| 7.30 | 0.84 |
| 7.40 | 0.80 |
| 7.50 | 0.61 |
| 7.60 | 0.39 |
| 7.70 | 0.26 |
| 7.80 | 0.21 |
| 7.90 | 0.12 |
| 8.00 | −0.06 |

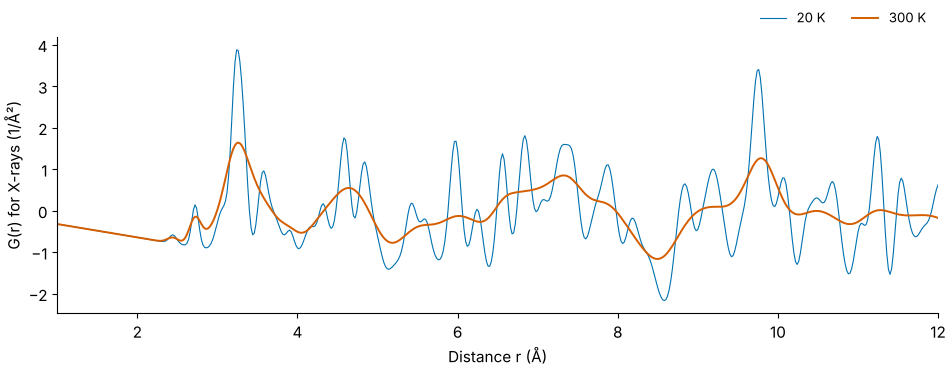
The reduced pair distribution function of S41 at 20 and 300 K, weighted for X-rays. The peaks' widths come from harmonic vibration alone, with no instrument's blur.

#### Kinetic energies and isotopes

An atom's kinetic energy K is half of its share of every mode's energy, and its mean force constant is its mass times its mean square angular frequency. K exceeds the classical 3kT/2 by an amount that, when hot, goes as the force constant over the mass, so among one element's sites the stiffest draws the heavy isotopes most. Modes too soft to count elsewhere are given their classical energy here. For a nominal isotope one unit heavier than the element's mean mass m, whether or not it has one, ln β = (K/kT − 3/2)/(m + 1), to first order in the mass. For the first site below at 300 K that is (39.433/25.852 − 1.5)/(39.10 + 1) = 0.63×10⁻³. Between two phases at equilibrium the difference of their 1000 ln β is the vibrational part of the fractionation, per thousand. In the heaviest elements the nucleus's size matters more.

| Element | Atoms | Nearest neighbour (Å) | K at 20 K (meV) | K at 300 K | K at 600 K | Force constant (N/m) | 1000 ln β at 300 K | At 600 K |
| --- | --- | --- | --- | --- | --- | --- | --- | --- |
| K | 1 | 3.630 | 8.549 | 39.433 | 77.884 | 20 | 0.63 | 0.16 |
| K | 1 | 3.578 | 8.624 | 39.451 | 77.894 | 21 | 0.65 | 0.16 |
| K | 1 | 3.554 | 8.847 | 39.485 | 77.911 | 22 | 0.68 | 0.17 |
| K | 1 | 3.643 | 8.585 | 39.436 | 77.886 | 20 | 0.63 | 0.16 |
| As | 1 | 2.445 | 12.154 | 40.263 | 78.305 | 89 | 0.76 | 0.19 |
| As | 1 | 2.448 | 12.087 | 40.248 | 78.297 | 88 | 0.75 | 0.19 |
| As | 1 | 2.448 | 12.112 | 40.253 | 78.300 | 89 | 0.75 | 0.19 |
| As | 1 | 2.445 | 12.137 | 40.259 | 78.303 | 89 | 0.75 | 0.19 |
| Po | 1 | 2.723 | 6.161 | 39.173 | 77.754 | 66 | not calculated | not calculated |
| Po | 1 | 2.723 | 6.155 | 39.172 | 77.754 | 66 | not calculated | not calculated |
| Po | 1 | 3.116 | 5.177 | 39.012 | 77.673 | 39 | not calculated | not calculated |
| Po | 1 | 3.036 | 5.174 | 39.010 | 77.672 | 38 | not calculated | not calculated |
| Po | 1 | 3.111 | 5.150 | 39.009 | 77.672 | 38 | not calculated | not calculated |
| Po | 1 | 3.039 | 5.206 | 39.012 | 77.673 | 39 | not calculated | not calculated |
| Po | 1 | 2.724 | 6.185 | 39.174 | 77.755 | 66 | not calculated | not calculated |
| Po | 1 | 2.724 | 6.168 | 39.172 | 77.754 | 66 | not calculated | not calculated |
| Po | 1 | 3.037 | 5.163 | 39.009 | 77.671 | 38 | not calculated | not calculated |
| Po | 1 | 3.114 | 5.180 | 39.012 | 77.673 | 39 | not calculated | not calculated |
| Po | 1 | 3.040 | 5.213 | 39.013 | 77.674 | 39 | not calculated | not calculated |
| Po | 1 | 3.109 | 5.123 | 39.006 | 77.670 | 38 | not calculated | not calculated |

### Limits

As a test, six supercells were drawn from the harmonic phonons' own distribution of displacements, with zero-point motion. This is the rms force that the harmonic constants miss in them, as a share of the whole, at the first of 100, 300 and 600 K where it passes 40%. A large share need not shift an element's mean frequency much.

| T (K) | All atoms of S41 | K | As | Po |
| --- | --- | --- | --- | --- |
| 100 | 35% | 20% | 26% | 41% |
| 300 | 61% | 33% | 49% | 66% |

The motion is harmonic, so the peaks are symmetric. These values have no error bar of their own. As relaxed in the potential, S41 has only the symmetry P1 within the tolerance used, so tensors' entries that DFT's Cm forbids, and small differences between its equal sites, shouldn't be trusted. This potential isn't exactly invariant under rotation, so that need not be a real distortion. With the force constants interpolated between the supercell's own wave vectors, S41 has imaginary modes down to 0.28i THz, which are left out of any sum that meets them. At q = (0, 0, −1/2) in the conventional cell's reciprocal axes, interpolation gives 0.28i THz, and a supercell that holds that wave vector gives 0.27i THz. So the potential has a weak instability there, and values that hang on the lowest modes are unsure. In S41 61% of the rms force at 300 K isn't harmonic, so its values at that temperature and above are rough. For Po in S41 41% of the rms force isn't harmonic at 100 K, so that element's motion is rough from there. No separate long-range electric term is added to the phonons, so the splitting of longitudinal from transverse optical modes is missing at Γ and rough near it. No neutron scattering length is tabulated for Po in pymatgen, so no G(r) is given for neutrons.
